# Simulated properties of Li2Pb3XeO9, polymorph S47

The nominal charges in Li2Pb3XeO9 are Li +1, Pb +4, Xe +4 and O -2. A structure search gave the polymorphs and their orderings their names. “The learned potential” is the interatomic potential of that search. Our DFT code, like VASP, is a plane-wave DFT code. r²SCAN+EpsX is a hybrid whose share of exact exchange is set by the crystal's calculated ε∞. These logs supplement a report on the compound, whose other calculations supply the inputs that aren't derived here.

S47, an ordered state, as partly relaxed in r²SCAN+rVV10 with no U, in fractional coordinates:
P1; a 6.736, b 10.232, c 16.071, α 97.0, β 94.2, γ 90.8
Li 0.934 0.422 0.664
Li 0.420 0.332 0.537
Li 0.694 0.453 0.902
Li 0.422 0.832 0.537
Li 0.722 0.614 0.794
Li 0.915 0.315 0.489
Li 0.773 0.963 0.890
Li 0.915 0.813 0.509
Pb 0.447 0.393 0.742
Pb 0.682 0.112 0.588
Pb 0.928 0.252 0.800
Pb 0.469 0.886 0.753
Pb 0.680 0.609 0.585
Pb 0.376 0.613 0.408
Pb 0.394 0.120 0.409
Pb 0.172 0.114 0.592
Pb 0.393 0.188 0.909
Pb 0.964 0.903 0.738
Pb 0.178 0.620 0.598
Pb 0.183 0.612 0.856
Xe 0.377 0.816 0.182
Xe 0.824 0.387 0.313
Xe 0.889 0.943 0.323
Xe 0.284 0.241 0.167
O 0.505 0.001 0.869
O 0.630 0.281 0.835
O 0.691 0.000 0.693
O 0.437 0.242 0.639
O 0.404 0.507 0.523
O 0.643 0.232 0.487
O 0.989 0.578 0.157
O 0.858 0.654 0.175
O 0.670 0.751 0.994
O 0.492 0.544 0.846
O 0.752 0.803 0.803
O 0.680 0.498 0.689
O 0.449 0.744 0.641
O 0.415 0.009 0.521
O 0.635 0.721 0.481
O 0.691 0.039 0.049
O 0.792 0.039 0.114
O 0.849 0.361 0.015
O 0.977 0.067 0.845
O 0.241 0.275 0.804
O 0.218 0.994 0.690
O 0.929 0.233 0.662
O 0.929 0.486 0.552
O 0.177 0.229 0.488
O 0.282 0.523 0.026
O 0.455 0.489 0.035
O 0.782 0.659 0.990
O 0.925 0.463 0.841
O 0.204 0.793 0.789
O 0.191 0.510 0.706
O 0.930 0.750 0.629
O 0.919 0.001 0.538
O 0.179 0.729 0.490
O 0.053 0.896 0.981
O 0.218 0.945 0.997
O 0.785 0.328 0.078
Li has 3 or 4 O at 1.83–2.24 Å (uncounted ones from 2.33); Pb has 3 to 6 O at 2.08–2.51 Å; O–O contacts of 1.21–1.23 Å.
By those neighbours, the Li polyhedra share corners and edges with one another and form chains; the Pb polyhedra share corners and edges with one another and form sheets; no two Xe share an anion. All the bonds between cations and anions together form isolated groups and sheets.

A calculation below may use another cell or other axes, or relax the structure again.

## Magnetism of Li2Pb3XeO9, polymorph S47

These runs are our DFT code's, and start from VASP's structure. Unless another functional is named they are based on r²SCAN, with a Hubbard U where the polymorph has one.

These runs look for the magnetic ground state. They fix a Hubbard U, try several fillings of the open shells, and go on to compare spin orders where there are any to compare.

Starting structure, polymorph S47, from a relaxation in r²SCAN+rVV10 that didn't meet its tolerances
atoms  volume (Å³ an atom)
60     18.272

The state that goes on, after relaxation of the cell and atoms in r²SCAN+D4, polymorph S47
state    atoms  volume (Å³ an atom)  space group  E (eV)         gap (eV)  moments (μB)
start 1  60     18.842               P1           -186782.45905  0.301     O |m| 0.00 to 0.57

The primitive cell to which the supercells and wavevectors below refer, and its spins, polymorph S47
a =   6.7385   0.0041  -0.0258  (Å; length 6.739)
b =  -0.1209  10.2488  -0.1543  (Å; length 10.251)
c =  -1.2394  -2.1856  16.4075  (Å; length 16.599)
element  fractional position   moment (μB)
O        0.9653 0.5629 0.1595  +0.57
O        0.7058 0.7425 0.0025  +0.57
O        0.6763 0.0297 0.0588  +0.57
O        0.9513 0.3398 0.9991  +0.56
O        0.2940 0.5442 0.0264  +0.56
O        0.0505 0.9048 0.9702  +0.54

Collinear spin orders in r²SCAN, polymorph S47, with each oxygen molecule as one spin at its centre: the lowest 14 of 38, each against parallel spins in its own supercell (rows of the matrix on the primitive cell)
supercell    spins         above parallel (meV a primitive cell)  gap (eV)
100/010/001  uududu        -14.749                                0.40
101/011/002  uududddduduu  -13.612                                0.37
100/010/001  uuuddu        -12.140                                0.43
101/011/002  ududdududuud  -10.763                                0.39
100/010/001  ududud        -9.316                                 0.41
100/010/001  uduuud        -9.289                                 0.39
100/010/001  uduudd        -8.689                                 0.35
100/011/002  uudduudduudd  -8.452                                 0.38
100/010/001  ududdd        -8.445                                 0.39
101/011/002  udduuuduuddd  -8.154                                 0.34
100/011/002  uuudduddduud  -6.893                                 0.40
101/010/002  ududddduduuu  -6.758                                 0.38
100/010/001  udddud        -6.476                                 0.37
100/011/002  uuuududdddud  -6.054                                 0.36

The order that is called the lowest from here on, polymorph S47
uududu in 100/010/001

The lowest order after its own relaxation in r²SCAN+D4, polymorph S47
state         atoms  volume (Å³ an atom)  space group  E (eV)         gap (eV)  moments (μB)
lowest order  60     18.76                P1           -186782.58898  0.615     O |m| 0.00 to 0.57



Our DFT code, the lowest of the runs with spin–orbit coupling, polymorph S47. Fully relativistic potentials give this energy a zero of its own
Magnetization: |M| = 3.9996 μB,  M = (+2.8314, +2.8249, -0.0061) μB
E sigma→0 (E₀):  -186378.478381 eV

Our DFT code, high-frequency dielectric tensor by linear response in HSE06, polymorph S47, and the hybrid's share of exact exchange
  3.573   -0.013    0.021
 -0.013    3.423    0.017
  0.021    0.017    2.971
3 / trace = 3 / 9.966 = 0.301
Our DFT code warned that the k-mesh looks too coarse for this response.

### Limits

An order is the lowest only among the collinear ones that were tried, and on the one state of the open shells that they started from. Any temperature is for classical spins with fitted couplings. For an open f shell that isn't half filled, those leave out the shell's large anisotropy, and the temperature is no prediction.

## Charges and bonding of Li2Pb3XeO9 in polymorph S47

It is one ordered structure, in space group P1.

Bader's analysis divides space at the surfaces across which the electron density has no gradient, so that each nucleus has a basin. The basins were found in the density of all electrons, rebuilt from the projector-augmented waves, with the weights of Yu and Trinkle in critic2. The smooth valence density was then added up in them, since a grid can't resolve the cusps at the nuclei.

The cell has 60 atoms, and these vectors in Å, which fix the axes x, y and z and all fractional coordinates: a₁ = (6.7359, -0.0028, 0.0011); a₂ = (-0.1314, 10.2315, -0.0080); a₃ = (-1.1732, -1.9533, 15.9087). The density is that of r²SCAN+rVV10 in VASP at 600 eV, on a 4×3×2 mesh of k-points, and is tabulated on a grid of 120×180×270 points. No Hubbard U is added. The spins are in the lowest collinear order that was found for a cell of 60 atoms, with opposed sublattices.

```
       N       E                     dE             d eps       ncg     rms          rms(c)
DAV:   1     0.100957511705E+05    0.10096E+05   -0.21731E+05 18864   0.245E+03
DAV:   2     0.193020985834E+04   -0.81655E+04   -0.77310E+04 18656   0.992E+02
DAV:   3    -0.559287566571E+03   -0.24895E+04   -0.23116E+04 21312   0.607E+02
DAV:   4    -0.119778935751E+04   -0.63850E+03   -0.61401E+03 29632   0.335E+02
DAV:   5    -0.124997314354E+04   -0.52184E+02   -0.49380E+02 29128   0.104E+02
DAV:   6    -0.125320178359E+04   -0.32286E+01   -0.31202E+01 30008   0.255E+01    0.490E+01
DAV:   7    -0.107125952682E+04    0.18194E+03   -0.89941E+01 27272   0.674E+01    0.305E+01
DAV:   8    -0.106227134260E+04    0.89882E+01   -0.43763E+01 29776   0.299E+01    0.213E+01
DAV:   9    -0.106068893134E+04    0.15824E+01   -0.10181E+01 30400   0.143E+01    0.163E+01
DAV:  10    -0.105926345381E+04    0.14255E+01   -0.42117E+00 29184   0.116E+01    0.435E+00
DAV:  11    -0.105919840026E+04    0.65054E-01   -0.14744E+00 27568   0.591E+00    0.246E+00
DAV:  12    -0.105906289281E+04    0.13551E+00   -0.29635E-01 28160   0.294E+00    0.122E+00
DAV:  13    -0.105898008487E+04    0.82808E-01   -0.62972E-02 28040   0.174E+00    0.112E+00
DAV:  14    -0.105883148330E+04    0.14860E+00   -0.16571E-01 28424   0.269E+00    0.565E-01
DAV:  15    -0.105878393821E+04    0.47545E-01   -0.11148E-01 28920   0.186E+00    0.546E-01
DAV:  16    -0.105877108186E+04    0.12856E-01   -0.46042E-02 28760   0.105E+00    0.405E-01
DAV:  17    -0.105876519031E+04    0.58916E-02   -0.13319E-02 27672   0.648E-01    0.332E-01
DAV:  18    -0.105876322575E+04    0.19646E-02   -0.11001E-02 27336   0.542E-01    0.198E-01
DAV:  19    -0.105876175415E+04    0.14716E-02   -0.31376E-03 27952   0.361E-01    0.158E-01
DAV:  20    -0.105876156510E+04    0.18905E-03   -0.28705E-03 26752   0.284E-01    0.965E-02
DAV:  21    -0.105876155150E+04    0.13603E-04   -0.11102E-03 27040   0.160E-01    0.721E-02
DAV:  22    -0.105876154262E+04    0.88744E-05   -0.35448E-04 23568   0.121E-01    0.338E-02
DAV:  23    -0.105876155058E+04   -0.79581E-05   -0.20194E-04 23112   0.658E-02    0.304E-02
DAV:  24    -0.105876155472E+04   -0.41393E-05   -0.46710E-05 14984   0.521E-02
   1 F= -.10587616E+04 E0= -.10587614E+04  d E =-.299112E-03  mag=     4.0000
```

This is critic2's table, with the atoms in order of atomic number. Volumes are in bohr³, each of 0.14818 Å³. The last column has the valence electrons in each basin, and the columns cp, ncp and mult, which label the sites, aren't used. Nor are Pop and Lap, the sums of the whole density and its Laplacian, which the cusps spoil.

```
* Integrated atomic properties
# Integrable properties 1 to 4
# Id   cp   ncp   Name  Z   mult     Volume            Pop             Lap          electrons
  1    1    1      Li   3   --   2.00231245E+01  2.11385550E+00 -1.38284144E-02  2.11332458E+00
  2    2    2      Li   3   --   2.00883664E+01  2.11667622E+00  7.58442538E-02  2.11657743E+00
  3    3    3      Li   3   --   2.18064974E+01  2.10382682E+00  1.43785757E-03  2.10433844E+00
  4    4    4      Li   3   --   2.07457667E+01  2.11255747E+00  7.07600650E-02  2.11247750E+00
  5    5    5      Li   3   --   2.22563541E+01  2.10643452E+00  2.93529573E-01  2.10703539E+00
  6    6    6      Li   3   --   2.40408732E+01  2.09916439E+00  6.89571761E-02  2.09910680E+00
  7    7    7      Li   3   --   2.38218335E+01  2.09958252E+00 -1.12683942E-03  2.09975012E+00
  8    8    8      Li   3   --   2.33260588E+01  2.09775589E+00 -3.78534359E-02  2.09819615E+00
  9    9    9      O    8   --   1.14438941E+02  9.16359653E+00 -5.55992323E-02  7.17501312E+00
  10   10   10     O    8   --   9.77227066E+01  9.14202660E+00 -4.52506127E-01  7.17034904E+00
  11   11   11     O    8   --   9.57744859E+01  9.20988742E+00 -1.56721663E+00  7.12116036E+00
  12   12   12     O    8   --   9.29553460E+01  9.12510003E+00 -9.91505326E-02  7.15436356E+00
  13   13   13     O    8   --   1.05202493E+02  9.19743956E+00  3.52442876E-05  7.21561157E+00
  14   14   14     O    8   --   1.21032810E+02  9.23641966E+00 -1.53816467E-01  7.25480725E+00
  15   15   15     O    8   --   1.19122269E+02  7.99444106E+00 -1.14902086E+00  6.01222213E+00
  16   16   16     O    8   --   1.32762086E+02  8.00368076E+00 -3.50181306E-02  6.01581019E+00
  17   17   17     O    8   --   1.15929402E+02  7.98895093E+00  4.53574494E-02  6.01319313E+00
  18   18   18     O    8   --   1.07895128E+02  9.23283019E+00  1.10844687E+00  7.23348880E+00
  19   19   19     O    8   --   1.14188160E+02  9.23380969E+00  1.14528477E-01  7.23539973E+00
  20   20   20     O    8   --   1.02939900E+02  9.22500263E+00  9.63797970E-01  7.23198851E+00
  21   21   21     O    8   --   9.21505186E+01  9.19866712E+00 -2.55510367E-02  7.16002176E+00
  22   22   22     O    8   --   1.06950833E+02  9.20017956E+00  5.18007479E-02  7.20946156E+00
  23   23   23     O    8   --   1.37293310E+02  9.29027577E+00  8.16337372E-01  7.23586153E+00
  24   24   24     O    8   --   1.11935394E+02  8.07918976E+00 -2.13888011E-02  6.03397986E+00
  25   25   25     O    8   --   1.33382857E+02  8.07912482E+00  4.78802548E-02  6.00180230E+00
  26   26   26     O    8   --   1.14654304E+02  8.14197130E+00 -5.26941908E-02  6.06735429E+00
  27   27   27     O    8   --   1.21174984E+02  9.19155334E+00 -1.78802735E-02  7.15345219E+00
  28   28   28     O    8   --   9.32683971E+01  9.13788467E+00 -2.28216143E-02  7.12521082E+00
  29   29   29     O    8   --   9.63765072E+01  9.11538944E+00 -1.18057162E-01  7.10642065E+00
  30   30   30     O    8   --   9.72318602E+01  9.17830545E+00 -5.74825766E-02  7.19401283E+00
  31   31   31     O    8   --   1.16287885E+02  9.21671242E+00 -8.79300871E-02  7.23177024E+00
  32   32   32     O    8   --   1.25631421E+02  9.25704513E+00 -2.04518073E-01  7.24960037E+00
  33   33   33     O    8   --   1.17120912E+02  8.11531053E+00  1.23450351E+00  6.06494114E+00
  34   34   34     O    8   --   1.14773081E+02  8.07475839E+00  6.47827132E-02  6.09173970E+00
  35   35   35     O    8   --   1.06286396E+02  8.04884055E+00  4.86972607E-01  6.06243788E+00
  36   36   36     O    8   --   1.10444408E+02  9.24728575E+00 -7.36419590E-01  7.21153338E+00
  37   37   37     O    8   --   9.90890084E+01  9.11515560E+00 -5.13788791E-01  7.11926559E+00
  38   38   38     O    8   --   9.94621556E+01  9.18420288E+00  6.09767164E-02  7.17968833E+00
  39   39   39     O    8   --   9.32237156E+01  9.18190028E+00 -1.27390158E-02  7.16348852E+00
  40   40   40     O    8   --   1.10903129E+02  9.17076756E+00  2.72980119E-01  7.15292087E+00
  41   41   41     O    8   --   1.30884626E+02  9.23474382E+00  1.02282525E-01  7.25140354E+00
  42   42   42     O    8   --   1.11999226E+02  8.07881012E+00 -1.37861898E-01  6.07300104E+00
  43   43   43     O    8   --   1.14203345E+02  8.06813682E+00 -2.20500992E-02  6.00758679E+00
  44   44   44     O    8   --   1.12791635E+02  8.08145704E+00  1.50579328E-02  6.00535430E+00
  45   45   45     Xe   54  --   3.93842366E+02  5.40145631E+01  2.28349399E-01  7.97675755E+00
  46   46   46     Xe   54  --   3.98389425E+02  5.23809010E+01  6.08852760E-01  7.99529110E+00
  47   47   47     Xe   54  --   3.80889488E+02  5.22449285E+01 -7.23442153E-01  7.98856713E+00
  48   48   48     Xe   54  --   4.03511241E+02  5.45118997E+01 -1.05515602E+00  7.98582564E+00
  49   49   49     Pb   82  --   9.55753489E+01  7.40502025E+01  3.30043474E-02  1.39017999E+01
  50   50   50     Pb   82  --   9.70756957E+01  8.45433836E+01 -2.92714965E-01  1.39137063E+01
  51   51   51     Pb   82  --   1.11871150E+02  7.64376365E+01  6.33445247E-01  1.40066264E+01
  52   52   52     Pb   82  --   9.88794918E+01  7.58588152E+01 -1.11946017E-02  1.38865421E+01
  53   53   53     Pb   82  --   9.85559516E+01  7.68956894E+01  1.04793136E-01  1.39342257E+01
  54   54   54     Pb   82  --   2.67166503E+02  7.90900131E+01 -7.22573325E-02  1.47913540E+01
  55   55   55     Pb   82  --   2.30002726E+02  7.59236502E+01 -2.70755928E-01  1.47723785E+01
  56   56   56     Pb   82  --   9.83495851E+01  7.54740666E+01  5.91911316E-02  1.39225847E+01
  57   57   57     Pb   82  --   1.95923346E+02  7.84231025E+01  6.47499008E-01  1.46893795E+01
  58   58   58     Pb   82  --   9.53401444E+01  7.56423975E+01 -2.08252785E-01  1.39002049E+01
  59   59   59     Pb   82  --   9.74402908E+01  7.36684033E+01  2.66231161E-01  1.39295595E+01
  60   60   60     Pb   82  --   1.71875293E+02  9.45912702E+01 -2.47541966E-01  1.45686748E+01
------------------------------------------------------------------------------------------------
  Sum                            7.39828056E+03  1.48804163E+03 -1.43141055E-11  4.64000001E+02
```

critic2 took 35.4 s, reading the grids included, with 16 threads (AMD EPYC).

The basins hold 464.000 of the cell's 464 valence electrons, and fill 1096.31 of its 1096.31 Å³. An atom's charge is the valence count that the calculation gives it, less the electrons N in its basin. Its radius is that of a sphere of the basin's volume.

The moments are sums of VASP's spin density in soft-edged spheres round the atoms, as large as can be without overlapping (radii O 0.55 Å). They miss the spin between the spheres, so they can lie below VASP's projected moments.

| Site | Atoms | Fractional position | Valence | N | Charge (e) | Volume (Å³) | Radius (Å) | Moment in a sphere (μB) |
| --- | --- | --- | --- | --- | --- | --- | --- | --- |
| Li1 | 1 | 0.934 0.422 0.664 | 3 | 2.113 | +0.887 | 2.97 | 0.89 | 0.00 |
| Li2 | 1 | 0.420 0.332 0.537 | 3 | 2.117 | +0.883 | 2.98 | 0.89 | 0.00 |
| Li3 | 1 | 0.694 0.453 0.902 | 3 | 2.104 | +0.896 | 3.23 | 0.92 | 0.00 |
| Li4 | 1 | 0.422 0.832 0.537 | 3 | 2.112 | +0.888 | 3.07 | 0.90 | 0.00 |
| Li5 | 1 | 0.722 0.614 0.794 | 3 | 2.107 | +0.893 | 3.30 | 0.92 | 0.00 |
| Li6 | 1 | 0.915 0.315 0.489 | 3 | 2.099 | +0.901 | 3.56 | 0.95 | 0.00 |
| Li7 | 1 | 0.773 0.963 0.890 | 3 | 2.100 | +0.900 | 3.53 | 0.94 | 0.00 |
| Li8 | 1 | 0.915 0.813 0.509 | 3 | 2.098 | +0.902 | 3.46 | 0.94 | 0.00 |
| Pb1 | 1 | 0.447 0.393 0.742 | 16 | 13.902 | +2.098 | 14.16 | 1.50 | 0.00 |
| Pb2 | 1 | 0.682 0.112 0.588 | 16 | 13.914 | +2.086 | 14.39 | 1.51 | 0.00 |
| Pb3 | 1 | 0.928 0.252 0.800 | 16 | 14.007 | +1.993 | 16.58 | 1.58 | 0.00 |
| Pb4 | 1 | 0.469 0.886 0.753 | 16 | 13.886 | +2.114 | 14.65 | 1.52 | 0.00 |
| Pb5 | 1 | 0.680 0.609 0.585 | 16 | 13.934 | +2.066 | 14.60 | 1.52 | 0.00 |
| Pb6 | 1 | 0.376 0.613 0.408 | 16 | 14.791 | +1.209 | 39.59 | 2.11 | 0.00 |
| Pb7 | 1 | 0.394 0.120 0.409 | 16 | 14.772 | +1.228 | 34.08 | 2.01 | 0.00 |
| Pb8 | 1 | 0.172 0.114 0.592 | 16 | 13.923 | +2.077 | 14.57 | 1.52 | 0.00 |
| Pb9 | 1 | 0.393 0.188 0.909 | 16 | 14.689 | +1.311 | 29.03 | 1.91 | 0.00 |
| Pb10 | 1 | 0.964 0.903 0.738 | 16 | 13.900 | +2.100 | 14.13 | 1.50 | 0.00 |
| Pb11 | 1 | 0.178 0.620 0.598 | 16 | 13.930 | +2.070 | 14.44 | 1.51 | 0.00 |
| Pb12 | 1 | 0.183 0.612 0.856 | 16 | 14.569 | +1.431 | 25.47 | 1.83 | 0.00 |
| Xe1 | 1 | 0.377 0.816 0.182 | 8 | 7.977 | +0.023 | 58.36 | 2.41 | 0.00 |
| Xe2 | 1 | 0.824 0.388 0.313 | 8 | 7.995 | +0.005 | 59.04 | 2.42 | 0.00 |
| Xe3 | 1 | 0.889 0.943 0.323 | 8 | 7.989 | +0.011 | 56.44 | 2.38 | 0.00 |
| Xe4 | 1 | 0.284 0.241 0.167 | 8 | 7.986 | +0.014 | 59.79 | 2.43 | 0.00 |
| O1 | 1 | 0.505 0.001 0.869 | 6 | 7.175 | -1.175 | 16.96 | 1.59 | +0.01 |
| O2 | 1 | 0.630 0.281 0.835 | 6 | 7.170 | -1.170 | 14.48 | 1.51 | +0.01 |
| O3 | 1 | 0.691 0.000 0.693 | 6 | 7.121 | -1.121 | 14.19 | 1.50 | 0.00 |
| O4 | 1 | 0.437 0.242 0.639 | 6 | 7.154 | -1.154 | 13.77 | 1.49 | 0.00 |
| O5 | 1 | 0.404 0.507 0.523 | 6 | 7.216 | -1.216 | 15.59 | 1.55 | 0.00 |
| O6 | 1 | 0.643 0.232 0.487 | 6 | 7.255 | -1.255 | 17.94 | 1.62 | 0.00 |
| O7 | 1 | 0.989 0.578 0.157 | 6 | 6.012 | -0.012 | 17.65 | 1.62 | +0.58 |
| O8 | 1 | 0.858 0.654 0.175 | 6 | 6.016 | -0.016 | 19.67 | 1.67 | +0.58 |
| O9 | 1 | 0.670 0.751 0.994 | 6 | 6.013 | -0.013 | 17.18 | 1.60 | +0.57 |
| O10 | 1 | 0.492 0.544 0.846 | 6 | 7.234 | -1.234 | 15.99 | 1.56 | +0.01 |
| O11 | 1 | 0.752 0.803 0.803 | 6 | 7.235 | -1.235 | 16.92 | 1.59 | 0.00 |
| O12 | 1 | 0.680 0.498 0.689 | 6 | 7.232 | -1.232 | 15.25 | 1.54 | 0.00 |
| O13 | 1 | 0.449 0.744 0.641 | 6 | 7.160 | -1.160 | 13.66 | 1.48 | 0.00 |
| O14 | 1 | 0.415 0.009 0.521 | 6 | 7.210 | -1.210 | 15.85 | 1.56 | 0.00 |
| O15 | 1 | 0.635 0.721 0.481 | 6 | 7.236 | -1.236 | 20.34 | 1.69 | 0.00 |
| O16 | 1 | 0.691 0.039 0.049 | 6 | 6.034 | -0.034 | 16.59 | 1.58 | -0.57 |
| O17 | 1 | 0.792 0.039 0.114 | 6 | 6.002 | -0.002 | 19.77 | 1.68 | -0.58 |
| O18 | 1 | 0.849 0.361 0.015 | 6 | 6.067 | -0.067 | 16.99 | 1.59 | +0.55 |
| O19 | 1 | 0.977 0.067 0.845 | 6 | 7.154 | -1.154 | 17.96 | 1.62 | 0.00 |
| O20 | 1 | 0.241 0.275 0.804 | 6 | 7.125 | -1.125 | 13.82 | 1.49 | 0.00 |
| O21 | 1 | 0.218 0.994 0.690 | 6 | 7.106 | -1.106 | 14.28 | 1.51 | 0.00 |
| O22 | 1 | 0.929 0.233 0.662 | 6 | 7.194 | -1.194 | 14.41 | 1.51 | 0.00 |
| O23 | 1 | 0.929 0.486 0.552 | 6 | 7.232 | -1.232 | 17.23 | 1.60 | 0.00 |
| O24 | 1 | 0.177 0.229 0.488 | 6 | 7.250 | -1.250 | 18.62 | 1.64 | 0.00 |
| O25 | 1 | 0.282 0.523 0.026 | 6 | 6.065 | -0.065 | 17.36 | 1.61 | -0.55 |
| O26 | 1 | 0.455 0.489 0.035 | 6 | 6.092 | -0.092 | 17.01 | 1.60 | -0.53 |
| O27 | 1 | 0.782 0.659 0.990 | 6 | 6.062 | -0.062 | 15.75 | 1.55 | +0.55 |
| O28 | 1 | 0.925 0.463 0.841 | 6 | 7.212 | -1.212 | 16.37 | 1.58 | +0.01 |
| O29 | 1 | 0.204 0.793 0.789 | 6 | 7.119 | -1.119 | 14.68 | 1.52 | -0.01 |
| O30 | 1 | 0.191 0.510 0.706 | 6 | 7.180 | -1.180 | 14.74 | 1.52 | 0.00 |
| O31 | 1 | 0.930 0.750 0.629 | 6 | 7.163 | -1.163 | 13.81 | 1.49 | 0.00 |
| O32 | 1 | 0.919 0.001 0.538 | 6 | 7.153 | -1.153 | 16.43 | 1.58 | 0.00 |
| O33 | 1 | 0.179 0.729 0.490 | 6 | 7.251 | -1.251 | 19.40 | 1.67 | 0.00 |
| O34 | 1 | 0.053 0.896 0.981 | 6 | 6.073 | -0.073 | 16.60 | 1.58 | +0.55 |
| O35 | 1 | 0.218 0.945 0.997 | 6 | 6.008 | -0.008 | 16.92 | 1.59 | +0.58 |
| O36 | 1 | 0.785 0.328 0.078 | 6 | 6.005 | -0.005 | 16.71 | 1.59 | +0.58 |

For an error bar the charges were found again in r²SCAN with lighter settings: 500 eV, a 2×1×1 mesh, a grid of 96×144×240 points and no rVV10.

```
* Integrated atomic properties
# Integrable properties 1 to 4
# Id   cp   ncp   Name  Z   mult     Volume            Pop             Lap          electrons
  1    1    1      Li   3   --   2.00618397E+01  2.11277484E+00 -5.38417439E-03  2.11321886E+00
  2    2    2      Li   3   --   2.00476936E+01  2.11624856E+00  1.88224629E-01  2.11596178E+00
  3    3    3      Li   3   --   2.19077746E+01  2.10364291E+00 -2.79004710E-02  2.10457248E+00
  4    4    4      Li   3   --   2.07120811E+01  2.11149982E+00  9.09606985E-02  2.11189156E+00
  5    5    5      Li   3   --   2.22530989E+01  2.10573615E+00  5.60686849E-02  2.10688646E+00
  6    6    6      Li   3   --   2.40367211E+01  2.09815908E+00  7.85456545E-01  2.09846111E+00
  7    7    7      Li   3   --   2.39523942E+01  2.09932404E+00  4.85726354E-02  2.09998494E+00
  8    8    8      Li   3   --   2.32374632E+01  2.09954848E+00 -6.61748731E-02  2.09771518E+00
  9    9    9      O    8   --   1.14400178E+02  9.14480144E+00 -1.99898136E-01  7.17705791E+00
  10   10   10     O    8   --   9.72522430E+01  9.11670055E+00 -1.82741838E+00  7.16908491E+00
  11   11   11     O    8   --   9.57264869E+01  9.14105352E+00 -1.90662927E-02  7.12169672E+00
  12   12   12     O    8   --   9.30780412E+01  9.22391872E+00 -1.99314897E-01  7.15516892E+00
  13   13   13     O    8   --   1.04906758E+02  9.23325018E+00  4.09737888E-01  7.21599609E+00
  14   14   14     O    8   --   1.20700245E+02  9.24489332E+00  6.71965272E-01  7.25523481E+00
  15   15   15     O    8   --   1.19037376E+02  8.04545476E+00  1.21335021E-01  6.01323391E+00
  16   16   16     O    8   --   1.32193418E+02  8.02746713E+00  5.07285430E-01  6.01550634E+00
  17   17   17     O    8   --   1.16386210E+02  7.97904458E+00  8.93871160E-02  6.00972958E+00
  18   18   18     O    8   --   1.07457718E+02  9.25053459E+00 -7.62539956E-01  7.23210627E+00
  19   19   19     O    8   --   1.14109052E+02  9.23986375E+00  1.36404671E-01  7.23632078E+00
  20   20   20     O    8   --   1.03097677E+02  9.20347088E+00 -4.61082619E-01  7.23365277E+00
  21   21   21     O    8   --   9.21471598E+01  9.32024862E+00  2.21242351E-01  7.16045651E+00
  22   22   22     O    8   --   1.06594030E+02  9.23133331E+00  1.49126546E+00  7.21000263E+00
  23   23   23     O    8   --   1.36422684E+02  9.25078568E+00 -2.62248366E-01  7.23553387E+00
  24   24   24     O    8   --   1.12236995E+02  7.99991390E+00  9.18362925E-03  6.03533501E+00
  25   25   25     O    8   --   1.33204077E+02  7.97141538E+00  1.62913907E-01  6.00169446E+00
  26   26   26     O    8   --   1.15011321E+02  8.03547038E+00  1.08812769E-01  6.06997337E+00
  27   27   27     O    8   --   1.21093803E+02  9.14947822E+00 -1.02173211E+00  7.15240120E+00
  28   28   28     O    8   --   9.29085634E+01  9.12660165E+00  3.34115604E+00  7.12290494E+00
  29   29   29     O    8   --   9.63342376E+01  9.13423801E+00 -1.78537164E-01  7.10643629E+00
  30   30   30     O    8   --   9.72948241E+01  9.18275372E+00 -1.84672017E+00  7.19479289E+00
  31   31   31     O    8   --   1.16093581E+02  9.24399613E+00 -6.76634726E-01  7.23117828E+00
  32   32   32     O    8   --   1.24977577E+02  9.36525703E+00  1.97148081E-02  7.24979716E+00
  33   33   33     O    8   --   1.17049665E+02  8.08362672E+00  6.77640152E-02  6.06602065E+00
  34   34   34     O    8   --   1.14103800E+02  8.04458703E+00 -5.59562847E-02  6.09056070E+00
  35   35   35     O    8   --   1.06645386E+02  8.10336054E+00 -2.67978871E-01  6.06466314E+00
  36   36   36     O    8   --   1.09951184E+02  9.20039231E+00 -1.30953183E+00  7.20571450E+00
  37   37   37     O    8   --   9.88529972E+01  9.09735810E+00  5.19641578E-02  7.11653197E+00
  38   38   38     O    8   --   9.97188835E+01  9.12137781E+00  1.88708701E-01  7.18260449E+00
  39   39   39     O    8   --   9.31274419E+01  9.22005530E+00  1.08895222E-01  7.16347769E+00
  40   40   40     O    8   --   1.10982148E+02  9.23501662E+00  6.53232168E-01  7.15356557E+00
  41   41   41     O    8   --   1.30121289E+02  9.27585035E+00 -1.14754507E-02  7.25145879E+00
  42   42   42     O    8   --   1.11759050E+02  8.09652490E+00 -1.42579234E-01  6.07307503E+00
  43   43   43     O    8   --   1.14304687E+02  8.07957287E+00  7.87324053E-02  6.00675531E+00
  44   44   44     O    8   --   1.12851723E+02  7.98599793E+00  3.71936506E-01  6.00606909E+00
  45   45   45     Xe   54  --   3.94734474E+02  5.19332493E+01 -3.76762595E-01  7.97967172E+00
  46   46   46     Xe   54  --   3.99557266E+02  6.05691512E+01  6.49360740E-02  7.99673465E+00
  47   47   47     Xe   54  --   3.81529048E+02  5.20160843E+01 -1.30133119E+00  7.99073822E+00
  48   48   48     Xe   54  --   4.04342357E+02  5.23744090E+01  6.05300017E-01  7.98752266E+00
  49   49   49     Pb   82  --   9.56757725E+01  7.61788562E+01 -8.50103457E-02  1.39024880E+01
  50   50   50     Pb   82  --   9.69818895E+01  7.65473136E+01 -3.47066758E-01  1.39129545E+01
  51   51   51     Pb   82  --   1.11618792E+02  8.28028664E+01  3.17858570E+00  1.40080697E+01
  52   52   52     Pb   82  --   9.89858090E+01  7.44774800E+01  1.20516091E-01  1.38863955E+01
  53   53   53     Pb   82  --   9.82196138E+01  7.40157655E+01  4.81488768E-02  1.39324632E+01
  54   54   54     Pb   82  --   2.67946016E+02  8.43084924E+01 -2.42556196E-01  1.47923330E+01
  55   55   55     Pb   82  --   2.31207729E+02  8.75438454E+01 -1.91584504E+00  1.47734985E+01
  56   56   56     Pb   82  --   9.83187883E+01  7.39109457E+01 -2.51847366E-01  1.39230578E+01
  57   57   57     Pb   82  --   1.96661964E+02  8.21076077E+01  3.67563151E-01  1.46906705E+01
  58   58   58     Pb   82  --   9.52441073E+01  7.81164951E+01 -4.83465196E-01  1.38999264E+01
  59   59   59     Pb   82  --   9.73273738E+01  7.62103810E+01  1.03392618E-01  1.39282892E+01
  60   60   60     Pb   82  --   1.71587979E+02  7.49466058E+01 -1.23304559E-01  1.45606974E+01
------------------------------------------------------------------------------------------------
  Sum                            7.39828056E+03  1.49231215E+03 -2.69633343E-11  4.63999996E+02
```

critic2 took 9.4 s, reading the grids included, with 16 threads (Intel(R) Xeon(R) Processor).

Then they were found with those settings in the hybrid HSE06.

```
       N       E                     dE             d eps       ncg     rms          rms(c)
DAV:   1    -0.386975129909E+03   -0.38698E+03   -0.29404E+01  2728   0.674E+01    0.554E+00
DAV:   2    -0.386966417640E+03    0.87123E-02   -0.28648E+00  3472   0.108E+01    0.478E+00
DAV:   3    -0.386715878847E+03    0.25054E+00   -0.41865E-01  3272   0.744E+00    0.342E+00
DAV:   4    -0.386624306705E+03    0.91572E-01   -0.19996E-01  3400   0.463E+00    0.242E+00
DAV:   5    -0.386587760380E+03    0.36546E-01   -0.62546E-02  3096   0.256E+00    0.174E+00
DAV:   6    -0.386571261791E+03    0.16499E-01   -0.24295E-02  2560   0.144E+00    0.126E+00
DAV:   7    -0.386563598293E+03    0.76635E-02   -0.15065E-02  2576   0.871E-01    0.922E-01
DAV:   8    -0.386559590269E+03    0.40080E-02   -0.56384E-03  1752   0.554E-01    0.686E-01
DAV:   9    -0.386557101198E+03    0.24891E-02   -0.40731E-03  1632   0.367E-01    0.511E-01
DAV:  10    -0.386555434220E+03    0.16670E-02   -0.19347E-03  1312   0.276E-01    0.379E-01
DAV:  11    -0.386554223688E+03    0.12105E-02   -0.16608E-03  1256   0.220E-01    0.283E-01
DAV:  12    -0.386553301065E+03    0.92262E-03   -0.11939E-03  1112   0.213E-01    0.212E-01
DAV:  13    -0.386552581708E+03    0.71936E-03   -0.11197E-03  1160   0.199E-01    0.159E-01
DAV:  14    -0.386552035179E+03    0.54653E-03   -0.11016E-03  1152   0.184E-01
   1 F= -.38655204E+03 E0= -.38655204E+03  d E =-.416477E-36  mag=     4.0000
```

```
* Integrated atomic properties
# Integrable properties 1 to 4
# Id   cp   ncp   Name  Z   mult     Volume            Pop             Lap          electrons
  1    1    1      Li   3   --   2.02467865E+01  2.11661182E+00  1.02077334E-02  2.11648342E+00
  2    2    2      Li   3   --   2.02319143E+01  2.12021457E+00  2.15328920E-01  2.11939023E+00
  3    3    3      Li   3   --   2.21665562E+01  2.10816418E+00 -2.24413845E-02  2.10901610E+00
  4    4    4      Li   3   --   2.09039686E+01  2.11541314E+00  7.80141375E-02  2.11523092E+00
  5    5    5      Li   3   --   2.24603498E+01  2.10952368E+00  5.06273579E-02  2.11014799E+00
  6    6    6      Li   3   --   2.42792797E+01  2.10179941E+00  7.07398352E-01  2.10152833E+00
  7    7    7      Li   3   --   2.42248834E+01  2.10334209E+00  2.98805973E-02  2.10385378E+00
  8    8    8      Li   3   --   2.34418705E+01  2.10300841E+00 -6.12906439E-02  2.10054250E+00
  9    9    9      O    8   --   1.15382234E+02  9.17100355E+00 -2.44555086E-01  7.20262858E+00
  10   10   10     O    8   --   9.85523901E+01  9.15167004E+00 -1.62829719E+00  7.20225503E+00
  11   11   11     O    8   --   9.68439588E+01  9.16794831E+00 -1.27227331E-01  7.14627895E+00
  12   12   12     O    8   --   9.40300018E+01  9.24958448E+00 -2.02066233E-01  7.17865909E+00
  13   13   13     O    8   --   1.05938855E+02  9.25859665E+00  3.31168706E-01  7.23880497E+00
  14   14   14     O    8   --   1.21532187E+02  9.26475334E+00  5.50862659E-01  7.27299407E+00
  15   15   15     O    8   --   1.19356586E+02  8.04645555E+00  1.20347051E-01  6.01643697E+00
  16   16   16     O    8   --   1.32588957E+02  8.02474675E+00  4.87504304E-01  6.01521752E+00
  17   17   17     O    8   --   1.16094477E+02  7.96169082E+00  8.39226509E-02  5.99567870E+00
  18   18   18     O    8   --   1.08453097E+02  9.28400215E+00 -8.87643113E-01  7.26445107E+00
  19   19   19     O    8   --   1.14833126E+02  9.26059009E+00  1.63663825E-01  7.25557424E+00
  20   20   20     O    8   --   1.03726258E+02  9.22137192E+00 -3.75211352E-01  7.24894308E+00
  21   21   21     O    8   --   9.30622832E+01  9.34609630E+00  2.40174303E-01  7.18392179E+00
  22   22   22     O    8   --   1.07599899E+02  9.25532039E+00  1.45113159E+00  7.23200340E+00
  23   23   23     O    8   --   1.37430381E+02  9.27177809E+00 -2.39201814E-01  7.25428648E+00
  24   24   24     O    8   --   1.12369570E+02  7.99503263E+00  6.16651356E-03  6.03359672E+00
  25   25   25     O    8   --   1.33711804E+02  7.96876293E+00  1.50410244E-01  6.00235969E+00
  26   26   26     O    8   --   1.14619852E+02  8.01019919E+00  2.74960731E-01  6.04982062E+00
  27   27   27     O    8   --   1.22335255E+02  9.17798021E+00 -1.43904296E+00  7.18004561E+00
  28   28   28     O    8   --   9.40790417E+01  9.15668119E+00  2.95323969E+00  7.15107824E+00
  29   29   29     O    8   --   9.73808390E+01  9.15878861E+00 -2.12195467E-01  7.12901041E+00
  30   30   30     O    8   --   9.83988248E+01  9.20852692E+00 -2.48823372E+00  7.21830483E+00
  31   31   31     O    8   --   1.16811098E+02  9.26451749E+00 -4.84885696E-01  7.24895334E+00
  32   32   32     O    8   --   1.25825754E+02  9.38460193E+00 -4.17214854E-02  7.26712464E+00
  33   33   33     O    8   --   1.16513119E+02  8.05988423E+00  8.25738367E-02  6.04375878E+00
  34   34   34     O    8   --   1.13733232E+02  8.02599412E+00 -6.12650129E-02  6.07297401E+00
  35   35   35     O    8   --   1.06236671E+02  8.08675162E+00 -2.53426822E-01  6.05126379E+00
  36   36   36     O    8   --   1.11291203E+02  9.24061664E+00 -1.35946434E+00  7.24577832E+00
  37   37   37     O    8   --   1.00026169E+02  9.12871851E+00  4.59417858E-02  7.14632601E+00
  38   38   38     O    8   --   1.00725542E+02  9.14345822E+00  2.67450357E-01  7.20229347E+00
  39   39   39     O    8   --   9.40735832E+01  9.24548853E+00  2.17103537E-01  7.18622893E+00
  40   40   40     O    8   --   1.11808116E+02  9.25640206E+00  4.93914656E-01  7.17258753E+00
  41   41   41     O    8   --   1.31039558E+02  9.29597275E+00 -3.18161276E-02  7.26945000E+00
  42   42   42     O    8   --   1.11460161E+02  8.08247184E+00 -1.36899532E-01  6.06210141E+00
  43   43   43     O    8   --   1.14189921E+02  8.06635950E+00  6.74383348E-02  5.99636544E+00
  44   44   44     O    8   --   1.12412340E+02  7.96692062E+00  4.42114815E-01  5.99141220E+00
  45   45   45     Xe   54  --   3.94119471E+02  5.19342928E+01 -3.60647967E-01  7.98559781E+00
  46   46   46     Xe   54  --   3.99795611E+02  6.05695055E+01 -6.45073386E-02  8.00092334E+00
  47   47   47     Xe   54  --   3.81672446E+02  5.20177066E+01 -1.25603113E+00  7.99320056E+00
  48   48   48     Xe   54  --   4.04113339E+02  5.23759686E+01  5.69157075E-01  7.99754747E+00
  49   49   49     Pb   82  --   9.35956541E+01  7.61299918E+01 -6.99085664E-02  1.38533649E+01
  50   50   50     Pb   82  --   9.48262715E+01  7.64987616E+01 -1.47850478E-01  1.38636034E+01
  51   51   51     Pb   82  --   1.08988632E+02  8.27525270E+01  3.87433529E+00  1.39583995E+01
  52   52   52     Pb   82  --   9.67308307E+01  7.44296749E+01  4.71858527E-02  1.38381403E+01
  53   53   53     Pb   82  --   9.60007746E+01  7.39672817E+01  3.61955888E-02  1.38828111E+01
  54   54   54     Pb   82  --   2.66118468E+02  8.42758946E+01 -1.96244073E-01  1.47590229E+01
  55   55   55     Pb   82  --   2.29324642E+02  8.75091496E+01 -1.93771438E+00  1.47384821E+01
  56   56   56     Pb   82  --   9.61544686E+01  7.38617763E+01 -1.54838516E-01  1.38729534E+01
  57   57   57     Pb   82  --   1.95332387E+02  8.20839667E+01  6.15913255E-01  1.46681879E+01
  58   58   58     Pb   82  --   9.32011811E+01  7.80676260E+01 -4.95402521E-02  1.38507806E+01
  59   59   59     Pb   82  --   9.51655503E+01  7.61590473E+01  6.81444981E-03  1.38760430E+01
  60   60   60     Pb   82  --   1.70718877E+02  7.49409137E+01 -1.36980164E-01  1.45557765E+01
------------------------------------------------------------------------------------------------
  Sum                            7.39828056E+03  1.49231190E+03 -2.18994545E-11  4.63999996E+02
```

The error bar is the root of the sum of the squares of the two changes in each element's mean. It covers the settings and the choice between these two functionals, and not the choice of how to divide space.

| Element | First run (e) | Lighter settings (e) | HSE06 (e) | ± |
| --- | --- | --- | --- | --- |
| Li | +0.894 | +0.894 | +0.890 | 0.003 |
| Pb | +1.815 | +1.816 | +1.857 | 0.041 |
| Xe | +0.013 | +0.011 | +0.006 | 0.006 |
| O | -0.805 | -0.805 | -0.817 | 0.012 |

Hirshfeld's rule divides space otherwise. It shares the density at each point among the atoms in proportion to their free, neutral densities, and usually gives smaller charges. Here it was applied to the smooth valence density of the first run.

```
* Integrated atomic properties
# Integrable properties 1 to 4
# Id   cp   ncp   Name  Z   mult     Volume            Pop             Lap          electrons
  1    1    1      Li   3   --   6.53545072E+01  2.89334640E+00  2.17451454E+00  2.86558822E+00
  2    2    2      Li   3   --   7.79141821E+01  2.89153545E+00  2.09996430E+00  2.86230467E+00
  3    3    3      Li   3   --   9.12084652E+01  2.89815298E+00  2.45342455E+00  2.87830646E+00
  4    4    4      Li   3   --   8.24511239E+01  2.89126532E+00  2.15494504E+00  2.86352488E+00
  5    5    5      Li   3   --   7.81183275E+01  2.88323104E+00  2.22107930E+00  2.86227503E+00
  6    6    6      Li   3   --   1.08843321E+02  2.86939328E+00  2.05684268E+00  2.84960547E+00
  7    7    7      Li   3   --   1.07980004E+02  2.87966192E+00  2.42191031E+00  2.85914606E+00
  8    8    8      Li   3   --   1.09726975E+02  2.87777069E+00  2.17273597E+00  2.85757847E+00
  9    9    9      O    8   --   6.84620597E+01  8.40277230E+00 -1.98776673E+00  6.41023346E+00
  10   10   10     O    8   --   5.92502935E+01  8.32117871E+00 -2.24371542E+00  6.34528066E+00
  11   11   11     O    8   --   5.81099687E+01  8.39790975E+00 -2.29309022E+00  6.30173391E+00
  12   12   12     O    8   --   5.66202509E+01  8.29023349E+00 -2.31656013E+00  6.31442886E+00
  13   13   13     O    8   --   6.01535677E+01  8.33918658E+00 -2.28969747E+00  6.35507002E+00
  14   14   14     O    8   --   6.82017677E+01  8.39380392E+00 -2.17745055E+00  6.41119249E+00
  15   15   15     O    8   --   1.16777430E+02  7.98329459E+00 -8.73806198E-02  6.00100232E+00
  16   16   16     O    8   --   1.26703018E+02  7.99283021E+00 -8.93979493E-02  6.00486354E+00
  17   17   17     O    8   --   1.02240476E+02  7.91882095E+00 -3.39363556E-01  5.94331175E+00
  18   18   18     O    8   --   6.47280833E+01  8.41530589E+00 -2.11632738E+00  6.41567489E+00
  19   19   19     O    8   --   6.58927068E+01  8.39759988E+00 -2.16352211E+00  6.39874126E+00
  20   20   20     O    8   --   5.99849750E+01  8.36064122E+00 -2.26899984E+00  6.36678933E+00
  21   21   21     O    8   --   5.64626302E+01  8.35995596E+00 -2.33906763E+00  6.31633509E+00
  22   22   22     O    8   --   6.09423350E+01  8.34668792E+00 -2.28384869E+00  6.35318085E+00
  23   23   23     O    8   --   7.28764055E+01  8.46021811E+00 -2.15549234E+00  6.40378395E+00
  24   24   24     O    8   --   9.96932944E+01  8.00133655E+00 -3.54067019E-01  5.95641885E+00
  25   25   25     O    8   --   1.29071299E+02  8.06959613E+00 -9.07740942E-02  5.99226419E+00
  26   26   26     O    8   --   9.60059394E+01  8.02652601E+00 -4.87660465E-01  5.95266460E+00
  27   27   27     O    8   --   6.99198874E+01  8.43091795E+00 -2.02655518E+00  6.38986664E+00
  28   28   28     O    8   --   5.77574629E+01  8.34275744E+00 -2.23116011E+00  6.32168953E+00
  29   29   29     O    8   --   5.88529117E+01  8.31908716E+00 -2.23829908E+00  6.30228864E+00
  30   30   30     O    8   --   5.79284720E+01  8.31381388E+00 -2.35375920E+00  6.32630471E+00
  31   31   31     O    8   --   6.55645406E+01  8.37029532E+00 -2.20204388E+00  6.38486596E+00
  32   32   32     O    8   --   6.89712579E+01  8.41740856E+00 -2.16811781E+00  6.40916129E+00
  33   33   33     O    8   --   1.04564006E+02  8.04501531E+00 -3.43952493E-01  5.99462520E+00
  34   34   34     O    8   --   1.02643314E+02  7.99036406E+00 -3.71566205E-01  6.00754062E+00
  35   35   35     O    8   --   9.29547415E+01  7.93622688E+00 -4.87151654E-01  5.95043426E+00
  36   36   36     O    8   --   6.48122174E+01  8.43280772E+00 -2.16443073E+00  6.39645231E+00
  37   37   37     O    8   --   6.04399735E+01  8.32976826E+00 -2.20599347E+00  6.32616993E+00
  38   38   38     O    8   --   5.90682468E+01  8.34219876E+00 -2.30637256E+00  6.33405728E+00
  39   39   39     O    8   --   5.67170975E+01  8.33162461E+00 -2.37131641E+00  6.30744472E+00
  40   40   40     O    8   --   6.63920886E+01  8.38714597E+00 -2.08447499E+00  6.36538813E+00
  41   41   41     O    8   --   6.99713159E+01  8.39621215E+00 -2.16338627E+00  6.41159442E+00
  42   42   42     O    8   --   9.71917899E+01  7.97240513E+00 -4.50699209E-01  5.96707307E+00
  43   43   43     O    8   --   1.04440651E+02  8.01963467E+00 -2.89577148E-01  5.95914213E+00
  44   44   44     O    8   --   1.09278900E+02  8.05722772E+00 -1.52635317E-01  5.98117498E+00
  45   45   45     Xe   54  --   3.75262396E+02  5.39747364E+01 -4.64596758E-03  7.93769352E+00
  46   46   46     Xe   54  --   3.50468565E+02  5.21936548E+01 -4.16840184E-01  7.81412034E+00
  47   47   47     Xe   54  --   3.38120495E+02  5.20810528E+01 -3.70568632E-01  7.82921249E+00
  48   48   48     Xe   54  --   3.81290567E+02  5.44565276E+01 -8.10798907E-02  7.93155741E+00
  49   49   49     Pb   82  --   1.56514313E+02  7.54869377E+01  3.81688832E+00  1.53667535E+01
  50   50   50     Pb   82  --   1.60871203E+02  8.59755877E+01  3.75566795E+00  1.53711319E+01
  51   51   51     Pb   82  --   1.79336585E+02  7.77865389E+01  3.59148542E+00  1.53794345E+01
  52   52   52     Pb   82  --   1.68569652E+02  7.73164876E+01  3.96187644E+00  1.53675064E+01
  53   53   53     Pb   82  --   1.62445952E+02  7.82956653E+01  3.63426534E+00  1.53652757E+01
  54   54   54     Pb   82  --   3.43423396E+02  7.98732869E+01  2.06238250E+00  1.55868627E+01
  55   55   55     Pb   82  --   2.99989781E+02  7.67249717E+01  2.10533665E+00  1.55849988E+01
  56   56   56     Pb   82  --   1.61497075E+02  7.68878828E+01  3.75187550E+00  1.53608573E+01
  57   57   57     Pb   82  --   2.57838882E+02  7.93017786E+01  2.67369522E+00  1.55786263E+01
  58   58   58     Pb   82  --   1.58797725E+02  7.71109781E+01  3.97467591E+00  1.53913417E+01
  59   59   59     Pb   82  --   1.59601816E+02  7.50736235E+01  3.70578343E+00  1.53627857E+01
  60   60   60     Pb   82  --   2.33009873E+02  9.55047521E+01  2.77945919E+00  1.54952697E+01
------------------------------------------------------------------------------------------------
  Sum                            7.39828056E+03  1.48804163E+03  4.22034407E-10  4.64000001E+02
```

critic2 took 49.5 s, reading the grids included, with 16 threads (AMD EPYC).

| Element | Valence | Mean N | Hirshfeld charge (e) | Bader charge (e) |
| --- | --- | --- | --- | --- |
| Li | 3 | 2.862 | +0.138 | +0.894 |
| Pb | 16 | 15.434 | +0.566 | +1.815 |
| Xe | 8 | 7.878 | +0.122 | +0.013 |
| O | 6 | 6.233 | -0.233 | -0.805 |

The nominal charges are oxidation states that were assumed with the composition, and not calculated, so they need not be this structure's. Against them the mean Bader charges are Li +0.89 for +1 (89%), Pb +1.82 for +4 (45%), Xe +0.01 for +4 (0%) and O -0.81 for -2 (40%).

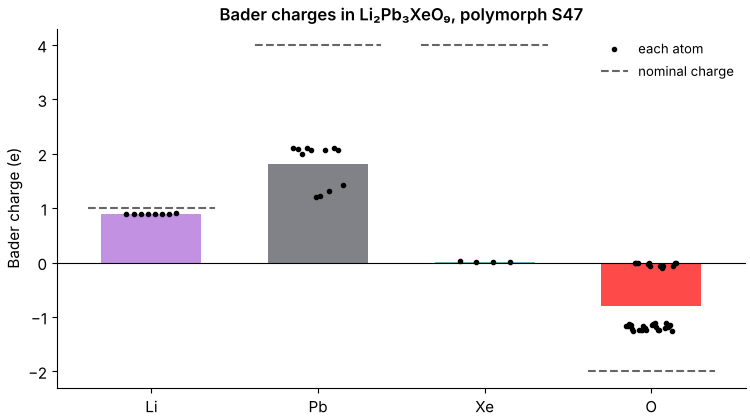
The Bader charge of each atom (dots) and each element's mean (bars), with the assumed nominal charges (dashed).

Neighbours are pairs with no third atom in the sphere that they span, and within 1.2 times either atom's nearest distance, with each distance scaled by the two covalent radii. A contact with under a fifth of the density of the densest one between the same elements is left out, as is one whose line dips twice. Along each pair's straight line the density of all electrons was interpolated, and its least value found. That lies close to the bond critical point of an unbent bond. It is low where closed shells touch, and higher where electrons are shared. Its place divides the distance into two radii.

| Pair | Distance (Å) | In the cell | Least density (e/Å³) | First radius (Å) | Second radius (Å) |
| --- | --- | --- | --- | --- | --- |
| O7–O8 | 1.209 | 1 | 3.725 | 0.60 | 0.60 |
| O16–O17 | 1.210 | 1 | 3.714 | 0.60 | 0.60 |
| O34–O35 | 1.211 | 1 | 3.699 | 0.61 | 0.61 |
| O27–O9 | 1.212 | 1 | 3.701 | 0.61 | 0.61 |
| O18–O36 | 1.218 | 1 | 3.634 | 0.61 | 0.61 |
| O25–O26 | 1.226 | 1 | 3.554 | 0.61 | 0.61 |
| Pb4–O1 | 2.083 | 1 | 0.754 | 1.12 | 0.96 |
| Pb3–O20 | 2.115 | 1 | 0.699 | 1.12 | 0.99 |
| Pb9–O1 | 2.116 | 1 | 0.687 | 1.12 | 0.99 |
| Pb8–O32 | 2.118 | 1 | 0.708 | 1.12 | 1.00 |
| Pb2–O32 | 2.120 | 1 | 0.703 | 1.12 | 1.00 |
| Pb3–O19 | 2.122 | 1 | 0.700 | 1.12 | 1.00 |
| Pb8–O21 | 2.123 | 1 | 0.688 | 1.13 | 1.00 |
| Pb1–O4 | 2.125 | 1 | 0.685 | 1.13 | 1.00 |
| Pb5–O12 | 2.132 | 1 | 0.677 | 1.13 | 1.00 |
| Pb1–O10 | 2.137 | 1 | 0.684 | 1.13 | 1.00 |
| Pb2–O3 | 2.140 | 1 | 0.662 | 1.13 | 1.01 |
| Pb3–O2 | 2.140 | 1 | 0.667 | 1.13 | 1.01 |
| Pb5–O15 | 2.140 | 1 | 0.682 | 1.13 | 1.01 |
| Pb10–O11 | 2.152 | 1 | 0.661 | 1.14 | 1.01 |
| Pb2–O6 | 2.155 | 1 | 0.660 | 1.14 | 1.01 |
| Pb8–O24 | 2.155 | 1 | 0.659 | 1.14 | 1.01 |
| Pb10–O29 | 2.155 | 1 | 0.642 | 1.14 | 1.01 |
| Pb4–O13 | 2.158 | 1 | 0.638 | 1.14 | 1.01 |
| Pb4–O29 | 2.161 | 1 | 0.634 | 1.15 | 1.02 |
| Pb10–O21 | 2.168 | 1 | 0.627 | 1.15 | 1.02 |
| Pb5–O23 | 2.169 | 1 | 0.635 | 1.15 | 1.02 |
| Pb11–O33 | 2.171 | 1 | 0.637 | 1.15 | 1.02 |
| Pb11–O30 | 2.172 | 1 | 0.626 | 1.15 | 1.02 |
| Pb3–O28 | 2.175 | 1 | 0.620 | 1.15 | 1.02 |
| Pb1–O12 | 2.177 | 1 | 0.610 | 1.15 | 1.02 |
| Pb11–O23 | 2.180 | 1 | 0.620 | 1.16 | 1.02 |
| Pb1–O20 | 2.182 | 1 | 0.595 | 1.16 | 1.03 |
| Pb6–O33 | 2.190 | 1 | 0.602 | 1.16 | 1.03 |
| Pb10–O31 | 2.192 | 1 | 0.585 | 1.16 | 1.03 |
| Pb1–O30 | 2.197 | 1 | 0.584 | 1.16 | 1.03 |
| Pb11–O31 | 2.197 | 1 | 0.588 | 1.16 | 1.03 |
| Pb9–O20 | 2.203 | 1 | 0.568 | 1.17 | 1.04 |
| Pb3–O22 | 2.211 | 1 | 0.565 | 1.17 | 1.04 |
| Pb12–O10 | 2.213 | 1 | 0.564 | 1.17 | 1.04 |
| Pb2–O14 | 2.215 | 1 | 0.572 | 1.17 | 1.04 |
| Pb5–O31 | 2.220 | 1 | 0.555 | 1.18 | 1.04 |
| Pb10–O3 | 2.221 | 1 | 0.557 | 1.18 | 1.04 |
| Pb4–O3 | 2.225 | 1 | 0.545 | 1.18 | 1.05 |
| Pb5–O5 | 2.228 | 1 | 0.556 | 1.18 | 1.05 |
| Pb8–O4 | 2.230 | 1 | 0.545 | 1.18 | 1.05 |
| Pb11–O13 | 2.230 | 1 | 0.548 | 1.18 | 1.05 |
| Pb6–O15 | 2.232 | 1 | 0.548 | 1.18 | 1.05 |
| Pb4–O11 | 2.235 | 1 | 0.550 | 1.18 | 1.05 |
| Pb2–O22 | 2.237 | 1 | 0.541 | 1.19 | 1.05 |
| Pb7–O24 | 2.239 | 1 | 0.539 | 1.19 | 1.05 |
| Pb7–O6 | 2.240 | 1 | 0.539 | 1.19 | 1.05 |
| Pb7–O14 | 2.248 | 1 | 0.525 | 1.19 | 1.06 |
| Pb11–O5 | 2.251 | 1 | 0.527 | 1.19 | 1.06 |
| Pb10–O19 | 2.252 | 1 | 0.528 | 1.19 | 1.06 |
| Pb5–O13 | 2.257 | 1 | 0.511 | 1.20 | 1.06 |
| Pb6–O5 | 2.257 | 1 | 0.511 | 1.20 | 1.06 |
| Pb12–O29 | 2.257 | 1 | 0.494 | 1.20 | 1.06 |
| Pb8–O14 | 2.262 | 1 | 0.513 | 1.20 | 1.06 |
| Pb2–O4 | 2.271 | 1 | 0.494 | 1.20 | 1.07 |
| Pb4–O21 | 2.272 | 1 | 0.484 | 1.20 | 1.07 |
| Pb12–O28 | 2.280 | 1 | 0.483 | 1.21 | 1.07 |
| Pb1–O2 | 2.283 | 1 | 0.484 | 1.21 | 1.07 |
| Pb9–O2 | 2.320 | 1 | 0.428 | 1.23 | 1.09 |
| Pb8–O22 | 2.331 | 1 | 0.438 | 1.24 | 1.10 |
| Pb12–O30 | 2.507 | 1 | 0.291 | 1.30 | 1.20 |
| Li2–O5 | 1.827 | 1 | 0.277 | 0.69 | 1.13 |
| Li4–O14 | 1.858 | 1 | 0.252 | 0.71 | 1.15 |
| Li7–O1 | 1.868 | 1 | 0.252 | 0.71 | 1.16 |
| Li3–O10 | 1.891 | 1 | 0.237 | 0.72 | 1.17 |
| Li3–O28 | 1.903 | 1 | 0.234 | 0.70 | 1.20 |
| Li6–O23 | 1.914 | 1 | 0.213 | 0.73 | 1.19 |
| Li8–O32 | 1.924 | 1 | 0.204 | 0.73 | 1.19 |
| Li1–O22 | 1.929 | 1 | 0.211 | 0.73 | 1.20 |
| Li5–O11 | 1.934 | 1 | 0.208 | 0.73 | 1.20 |
| Li1–O12 | 1.940 | 1 | 0.207 | 0.72 | 1.22 |
| Li5–O12 | 1.944 | 1 | 0.206 | 0.72 | 1.22 |
| Li7–O19 | 1.963 | 1 | 0.198 | 0.73 | 1.24 |
| Li2–O4 | 1.967 | 1 | 0.195 | 0.73 | 1.24 |
| Li1–O30 | 1.975 | 1 | 0.190 | 0.73 | 1.24 |
| Li6–O24 | 1.980 | 1 | 0.184 | 0.73 | 1.25 |
| Li5–O10 | 1.982 | 1 | 0.185 | 0.73 | 1.25 |
| Li1–O23 | 1.987 | 1 | 0.190 | 0.74 | 1.25 |
| Li3–O2 | 1.987 | 1 | 0.189 | 0.74 | 1.25 |
| Li4–O33 | 1.987 | 1 | 0.190 | 0.74 | 1.25 |
| Li2–O24 | 1.992 | 1 | 0.188 | 0.74 | 1.25 |
| Li2–O6 | 1.994 | 1 | 0.187 | 0.74 | 1.26 |
| Li4–O13 | 1.999 | 1 | 0.179 | 0.74 | 1.26 |
| Li6–O6 | 2.004 | 1 | 0.172 | 0.74 | 1.26 |
| Li7–O11 | 2.009 | 1 | 0.180 | 0.74 | 1.27 |
| Li8–O33 | 2.011 | 1 | 0.166 | 0.74 | 1.27 |
| Li4–O15 | 2.028 | 1 | 0.172 | 0.75 | 1.28 |
| Li8–O15 | 2.093 | 1 | 0.134 | 0.77 | 1.32 |
| Li8–O31 | 2.108 | 1 | 0.132 | 0.78 | 1.33 |
| Li5–O28 | 2.237 | 1 | 0.100 | 0.83 | 1.41 |
| Li2–Pb7 | 2.806 | 1 | 0.091 | 0.90 | 1.91 |
| Li7–Pb10 | 2.851 | 1 | 0.092 | 0.91 | 1.94 |
| Li4–Pb6 | 2.853 | 1 | 0.092 | 0.91 | 1.94 |
| Li5–Pb1 | 2.910 | 1 | 0.098 | 0.90 | 2.01 |
| Li1–Pb11 | 2.928 | 1 | 0.096 | 0.91 | 2.02 |
| Li5–Pb12 | 3.186 | 1 | 0.041 | 1.02 | 2.17 |
| Li3–Li5 | 2.541 | 1 | 0.074 | 1.58 | 0.97 |
| Xe1–O35 | 3.506 | 1 | 0.041 | 2.00 | 1.51 |
| Xe1–O7 | 3.519 | 1 | 0.040 | 2.01 | 1.51 |
| Pb7–Xe3 | 3.909 | 1 | 0.049 | 1.92 | 1.99 |
| Pb7–Xe3 | 4.057 | 1 | 0.037 | 1.99 | 2.07 |
| Pb7–Xe4 | 4.233 | 1 | 0.032 | 2.12 | 2.12 |
| Pb9–Xe4 | 4.234 | 1 | 0.033 | 2.12 | 2.12 |
| Pb6–Xe1 | 4.396 | 1 | 0.023 | 2.20 | 2.20 |
| Pb7–Xe1 | 4.483 | 1 | 0.021 | 2.24 | 2.24 |
| Xe1–Xe3 | 4.093 | 1 | 0.039 | 2.05 | 2.05 |
| Xe2–Xe4 | 4.201 | 1 | 0.032 | 2.10 | 2.10 |
| Xe1–Xe3 | 4.259 | 1 | 0.029 | 2.13 | 2.13 |
| Xe2–Xe4 | 4.327 | 1 | 0.025 | 2.16 | 2.16 |
| Xe1–Xe4 | 4.434 | 1 | 0.021 | 2.22 | 2.22 |
| Li6–Xe2 | 3.038 | 1 | 0.035 | 0.97 | 2.07 |
| Li8–Xe3 | 3.407 | 1 | 0.020 | 1.12 | 2.28 |

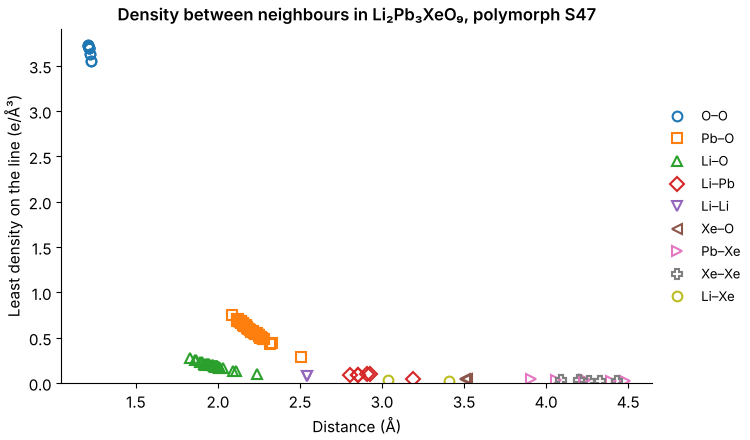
The least electron density on the straight line between each pair of neighbours, against their distance.

This is the density in e/Å³ along the densest contact of each pair of elements, against the share of the way from the first atom to the second.

| Share | O–O, 1.21 Å | Pb–O, 2.08 Å | Li–O, 1.83 Å | Li–Pb, 2.91 Å | Li–Li, 2.54 Å | Xe–O, 3.51 Å | Pb–Xe, 3.91 Å | Xe–Xe, 4.09 Å | Li–Xe, 3.04 Å |
| --- | --- | --- | --- | --- | --- | --- | --- | --- | --- |
| 0.15 | 15.2 | 63.1 | 4.93 | 1.01 | 1.69 | 9.14 | 8.08 | 4.31 | 0.841 |
| 0.20 | 7.21 | 23.4 | 2 | 0.294 | 0.527 | 2.38 | 2.39 | 1.38 | 0.211 |
| 0.25 | 5.59 | 12.4 | 0.876 | 0.127 | 0.198 | 1.13 | 0.847 | 0.716 | 0.0647 |
| 0.30 | 4.91 | 6.36 | 0.441 | 0.0983 | 0.109 | 0.653 | 0.36 | 0.369 | 0.0365 |
| 0.35 | 4.4 | 3.21 | 0.294 | 0.102 | 0.0884 | 0.368 | 0.169 | 0.183 | 0.039 |
| 0.40 | 4.03 | 1.72 | 0.285 | 0.115 | 0.0848 | 0.201 | 0.0882 | 0.0906 | 0.0564 |
| 0.45 | 3.8 | 1.06 | 0.357 | 0.135 | 0.0836 | 0.109 | 0.0549 | 0.0499 | 0.0894 |
| 0.50 | 3.73 | 0.798 | 0.5 | 0.165 | 0.0814 | 0.0616 | 0.0498 | 0.0387 | 0.147 |
| 0.55 | 3.8 | 0.76 | 0.734 | 0.221 | 0.078 | 0.0428 | 0.0691 | 0.0502 | 0.243 |
| 0.60 | 4.03 | 0.885 | 1.11 | 0.34 | 0.0746 | 0.0462 | 0.123 | 0.0912 | 0.4 |
| 0.65 | 4.4 | 1.2 | 1.69 | 0.611 | 0.0757 | 0.0805 | 0.235 | 0.184 | 0.646 |
| 0.70 | 4.91 | 1.75 | 2.56 | 1.3 | 0.0967 | 0.179 | 0.45 | 0.37 | 1.02 |
| 0.75 | 5.59 | 2.65 | 3.84 | 3.2 | 0.191 | 0.43 | 0.829 | 0.716 | 1.77 |
| 0.80 | 7.19 | 3.98 | 5.52 | 8.36 | 0.532 | 1.08 | 1.6 | 1.38 | 4.53 |
| 0.85 | 15.2 | 5.67 | 7.64 | 20.5 | 1.71 | 2.64 | 5.39 | 4.31 | 17.1 |

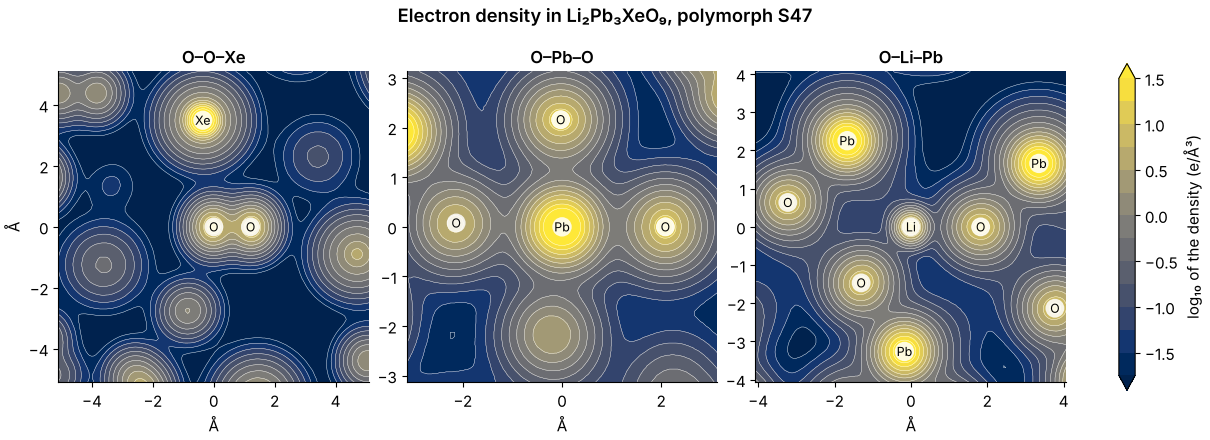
The density of all electrons in planes through O–O–Xe, O–Pb–O and O–Li–Pb, with contours a quarter of a decade apart. Atoms within 0.35 Å of a plane are labelled.

The electron localisation function, ELF, is near 1 where electrons pair, 0.5 in a uniform gas, and near 0 between closed shells. It was found from the smooth valence orbitals, as the mean of the two spins', on a grid of 40×64×96 points, so it is only qualitative near a nucleus, and means nothing inside the cores. These are its values along the same lines.

| Share | O–O | Pb–O | Li–O | Li–Pb | Li–Li | Xe–O | Pb–Xe | Xe–Xe | Li–Xe |
| --- | --- | --- | --- | --- | --- | --- | --- | --- | --- |
| 0.25 | 0.48 | 0.19 | 0.66 | 0.01 | 0.04 | 0.90 | 0.51 | 0.90 | 0.00 |
| 0.30 | 0.59 | 0.15 | 0.25 | 0.02 | 0.02 | 0.89 | 0.50 | 0.86 | 0.01 |
| 0.35 | 0.68 | 0.21 | 0.00 | 0.04 | 0.02 | 0.86 | 0.45 | 0.75 | 0.03 |
| 0.40 | 0.76 | 0.31 | 0.04 | 0.06 | 0.04 | 0.78 | 0.26 | 0.43 | 0.22 |
| 0.45 | 0.80 | 0.35 | 0.30 | 0.07 | 0.05 | 0.54 | 0.06 | 0.07 | 0.55 |
| 0.50 | 0.82 | 0.33 | 0.64 | 0.09 | 0.06 | 0.15 | 0.04 | 0.03 | 0.75 |
| 0.55 | 0.80 | 0.36 | 0.82 | 0.12 | 0.05 | 0.02 | 0.17 | 0.08 | 0.83 |
| 0.60 | 0.76 | 0.51 | 0.87 | 0.20 | 0.04 | 0.02 | 0.56 | 0.43 | 0.87 |
| 0.65 | 0.69 | 0.68 | 0.88 | 0.30 | 0.02 | 0.16 | 0.80 | 0.75 | 0.90 |
| 0.70 | 0.59 | 0.78 | 0.88 | 0.30 | 0.00 | 0.54 | 0.87 | 0.85 | 0.90 |
| 0.75 | 0.48 | 0.78 | 0.86 | 0.19 | 0.08 | 0.77 | 0.90 | 0.90 | 0.88 |

| Pair | Mean ELF where the density is least |
| --- | --- |
| O–O | 0.82 |
| Pb–O | 0.27 |
| Li–O | 0.02 |
| Li–Pb | 0.02 |
| Li–Li | 0.03 |
| Xe–O | 0.02 |
| Pb–Xe | 0.03 |
| Xe–Xe | 0.02 |
| Li–Xe | 0.01 |

Its maxima above 0.6 that lie over 0.45 Å from every nucleus mark bonding pairs, lone pairs, or the closed outer shell of an anion or a cation. One this close to a heavy atom can lie inside its core. In a void with almost no density the function is unreliable. Those over 0.5 Å beyond the nearest atom's covalent radius aren't listed. This is the highest beside each site.

| Nearest site | ELF | Fractional position | Distance (Å) | Next nearest | Its distance (Å) |
| --- | --- | --- | --- | --- | --- |
| O25 | 0.91 | 0.225 0.516 0.052 | 0.60 | O26 | 1.62 |
| Xe3 | 0.91 | 0.875 0.891 0.271 | 0.94 | O8 | 2.70 |
| Xe2 | 0.90 | 0.900 0.469 0.312 | 0.97 | O7 | 2.95 |
| Xe1 | 0.90 | 0.250 0.828 0.156 | 0.94 | O35 | 2.95 |
| Xe4 | 0.90 | 0.400 0.203 0.146 | 0.94 | O16 | 3.00 |
| O26 | 0.90 | 0.475 0.453 0.062 | 0.62 | O25 | 1.60 |
| O18 | 0.90 | 0.800 0.391 0.990 | 0.61 | O36 | 1.64 |
| O9 | 0.90 | 0.600 0.750 0.010 | 0.56 | O27 | 1.58 |
| O36 | 0.90 | 0.825 0.297 0.104 | 0.61 | O18 | 1.67 |
| O17 | 0.90 | 0.850 0.000 0.125 | 0.59 | O16 | 1.66 |
| O35 | 0.90 | 0.250 0.969 0.031 | 0.60 | O34 | 1.63 |
| O8 | 0.90 | 0.775 0.641 0.177 | 0.58 | O7 | 1.62 |
| O7 | 0.90 | 0.000 0.547 0.125 | 0.58 | O8 | 1.64 |
| O16 | 0.90 | 0.700 0.000 0.021 | 0.58 | O17 | 1.59 |
| O34 | 0.90 | 0.975 0.922 0.969 | 0.62 | O35 | 1.67 |
| O27 | 0.90 | 0.825 0.641 0.021 | 0.60 | O9 | 1.62 |
| O30 | 0.89 | 0.125 0.469 0.698 | 0.61 | Li1 | 1.41 |
| O13 | 0.89 | 0.450 0.781 0.615 | 0.61 | Li4 | 1.41 |
| O3 | 0.89 | 0.700 0.047 0.719 | 0.59 | Pb2 | 2.27 |
| O4 | 0.89 | 0.425 0.281 0.615 | 0.59 | Li2 | 1.41 |
| O14 | 0.89 | 0.425 0.953 0.521 | 0.57 | Li4 | 1.30 |
| O21 | 0.89 | 0.225 0.031 0.719 | 0.56 | Pb10 | 2.24 |
| O5 | 0.88 | 0.400 0.453 0.531 | 0.58 | Li2 | 1.26 |
| O19 | 0.88 | 0.900 0.062 0.865 | 0.64 | Li7 | 1.43 |
| O22 | 0.88 | 0.925 0.297 0.656 | 0.67 | Li1 | 1.28 |
| O31 | 0.88 | 0.925 0.766 0.594 | 0.61 | Li8 | 1.50 |
| O32 | 0.88 | 0.925 0.016 0.500 | 0.64 | Li8 | 2.10 |
| O11 | 0.88 | 0.750 0.844 0.833 | 0.60 | Li7 | 1.43 |
| O12 | 0.88 | 0.725 0.453 0.677 | 0.58 | Li1 | 1.47 |
| O29 | 0.88 | 0.200 0.828 0.823 | 0.62 | Pb10 | 2.23 |
| O2 | 0.88 | 0.650 0.328 0.854 | 0.56 | Li3 | 1.43 |
| O10 | 0.88 | 0.525 0.516 0.875 | 0.60 | Li3 | 1.38 |
| O1 | 0.88 | 0.450 0.969 0.885 | 0.59 | Li7 | 2.17 |
| O6 | 0.88 | 0.725 0.234 0.469 | 0.65 | Li6 | 1.50 |
| O24 | 0.88 | 0.100 0.234 0.469 | 0.59 | Li6 | 1.53 |
| O33 | 0.88 | 0.100 0.750 0.479 | 0.60 | Li8 | 1.49 |
| O15 | 0.88 | 0.700 0.719 0.458 | 0.60 | Li8 | 1.82 |
| O23 | 0.88 | 0.925 0.453 0.583 | 0.64 | Li1 | 1.37 |
| O20 | 0.88 | 0.250 0.219 0.781 | 0.65 | Pb3 | 2.23 |
| O28 | 0.87 | 0.850 0.469 0.865 | 0.65 | Li3 | 1.26 |
| Pb6 | 0.79 | 0.300 0.547 0.292 | 1.94 | O7 | 2.95 |
| Pb7 | 0.68 | 0.425 0.078 0.312 | 1.58 | Xe4 | 3.13 |
| Pb9 | 0.68 | 0.275 0.266 0.979 | 1.57 | O26 | 2.60 |

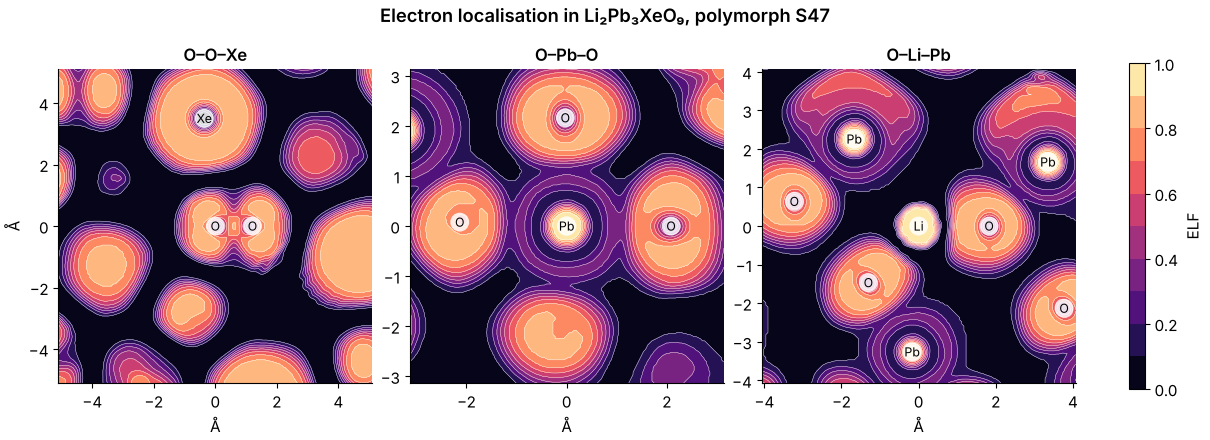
The electron localisation function of the valence electrons in planes through O–O–Xe, O–Pb–O and O–Li–Pb. Atoms within 0.35 Å of a plane are labelled, and values inside their cores mean nothing. Any specks or ragged edges where the density is low are numerical noise.

VASP averages an electron's electrostatic energy in the smooth density over a small sphere round each nucleus. Between atoms of one element, a lower energy tends to bind the core electrons more tightly. It isn't a core level, which also feels exchange and correlation, and the true shape of the atom's own shells inside its sphere. So calculated core levels can split by more or less. These are VASP's values in eV, with the atoms in order of atomic number.

```
 average (electrostatic) potential at core
       1 -41.9012       2 -41.8937       3 -42.7636       4 -41.9210       5 -42.1665
       6 -42.5847       7 -42.7464       8 -42.1496       9-121.7511      10-122.3491
      11-122.5210      12-122.7433      13-122.3623      14-121.8639      15-127.1754
      16-127.1702      17-126.9972      18-121.8097      19-121.8955      20-121.9499
      21-122.4734      22-122.4987      23-121.7094      24-127.3808      25-127.3625
      26-127.4193      27-122.0589      28-122.3070      29-122.5626      30-122.7250
      31-121.8614      32-121.8788      33-126.7950      34-126.7278      35-127.0434
      36-121.6147      37-122.2327      38-122.2250      39-122.4308      40-121.9918
      41-121.6112      42-126.9628      43-126.9442      44-127.4124      45 -61.0015
      46 -61.1500      47 -60.8513      48 -61.1216      49 -59.3721      50 -59.4739
      51 -59.5373      52 -59.2938      53 -59.3023      54 -59.3154      55 -59.5457
      56 -59.5347      57 -59.1971      58 -59.3492      59 -59.3573      60 -59.1022
```

| Site | Energy at the core (eV) | Below the element's mean (eV) | Madelung potential of the Bader charges (V) | Of the nominal charges (V) |
| --- | --- | --- | --- | --- |
| Li1 | -41.901 | -0.36 | -13.17 | -9.98 |
| Li2 | -41.894 | -0.37 | -13.37 | +10.64 |
| Li3 | -42.764 | +0.50 | -10.85 | -58.05 |
| Li4 | -41.921 | -0.34 | -13.66 | +8.76 |
| Li5 | -42.166 | -0.10 | -12.58 | -37.03 |
| Li6 | -42.585 | +0.32 | -12.61 | +17.34 |
| Li7 | -42.746 | +0.48 | -11.43 | -54.35 |
| Li8 | -42.150 | -0.12 | -13.58 | +10.92 |
| Pb1 | -59.372 | +0.01 | -22.26 | -44.81 |
| Pb2 | -59.474 | +0.11 | -21.85 | -18.19 |
| Pb3 | -59.537 | +0.17 | -20.46 | -52.91 |
| Pb4 | -59.294 | -0.07 | -22.44 | -48.71 |
| Pb5 | -59.302 | -0.06 | -21.75 | -20.13 |
| Pb6 | -59.315 | -0.05 | -11.36 | +2.80 |
| Pb7 | -59.546 | +0.18 | -11.14 | +9.46 |
| Pb8 | -59.535 | +0.17 | -21.83 | -18.69 |
| Pb9 | -59.197 | -0.17 | -12.49 | -62.87 |
| Pb10 | -59.349 | -0.02 | -21.81 | -45.40 |
| Pb11 | -59.357 | -0.01 | -21.86 | -21.67 |
| Pb12 | -59.102 | -0.26 | -14.16 | -64.26 |
| Xe1 | -61.002 | -0.03 | +0.75 | -27.43 |
| Xe2 | -61.150 | +0.12 | +0.62 | +3.44 |
| Xe3 | -60.851 | -0.18 | +0.03 | +6.58 |
| Xe4 | -61.122 | +0.09 | +1.32 | -24.11 |
| O1 | -121.751 | -2.05 | +12.17 | -6.46 |
| O2 | -122.349 | -1.45 | +12.70 | +2.60 |
| O3 | -122.521 | -1.28 | +12.27 | +27.39 |
| O4 | -122.743 | -1.06 | +12.93 | +37.51 |
| O5 | -122.362 | -1.44 | +13.04 | +52.89 |
| O6 | -121.864 | -1.94 | +12.96 | +57.36 |
| O7 | -127.175 | +3.37 | +0.71 | -19.76 |
| O8 | -127.170 | +3.37 | +0.64 | -13.76 |
| O9 | -126.997 | +3.20 | -0.43 | -50.28 |
| O10 | -121.810 | -1.99 | +13.43 | -6.68 |
| O11 | -121.895 | -1.91 | +13.60 | -0.03 |
| O12 | -121.950 | -1.85 | +13.59 | +25.00 |
| O13 | -122.473 | -1.33 | +12.84 | +34.63 |
| O14 | -122.499 | -1.30 | +12.80 | +54.31 |
| O15 | -121.709 | -2.09 | +12.18 | +53.39 |
| O16 | -127.381 | +3.58 | +1.04 | -35.04 |
| O17 | -127.362 | +3.56 | +0.64 | -20.12 |
| O18 | -127.419 | +3.62 | +1.81 | -41.36 |
| O19 | -122.059 | -1.74 | +12.37 | -2.05 |
| O20 | -122.307 | -1.49 | +11.45 | +11.17 |
| O21 | -122.563 | -1.24 | +11.75 | +27.78 |
| O22 | -122.725 | -1.08 | +13.47 | +33.44 |
| O23 | -121.861 | -1.94 | +13.22 | +46.00 |
| O24 | -121.879 | -1.92 | +12.84 | +56.72 |
| O25 | -126.795 | +2.99 | +0.92 | -38.87 |
| O26 | -126.728 | +2.93 | +1.35 | -40.15 |
| O27 | -127.043 | +3.24 | +0.77 | -52.27 |
| O28 | -121.615 | -2.19 | +12.90 | -4.47 |
| O29 | -122.233 | -1.57 | +11.63 | +7.57 |
| O30 | -122.225 | -1.58 | +12.19 | +23.83 |
| O31 | -122.431 | -1.37 | +12.78 | +35.81 |
| O32 | -121.992 | -1.81 | +12.08 | +49.89 |
| O33 | -121.611 | -2.19 | +12.27 | +52.57 |
| O34 | -126.963 | +3.16 | +0.67 | -43.75 |
| O35 | -126.944 | +3.14 | -0.48 | -36.83 |
| O36 | -127.412 | +3.61 | +0.81 | -32.14 |

The Madelung potentials are Ewald sums over point charges at the other nuclei. A higher one binds electrons more tightly, but it leaves out the atom's own charge and the shapes of its neighbours, so it need not follow small shifts. Their energy, E = ½ Σ qV, is -7.32 eV per atom with the Bader charges and -19.26 with the nominal ones.

## Carrier masses of Li2Pb3XeO9 (S47)

The bands are VASP's, in r²SCAN, with a Hubbard U where the polymorph has one.

The values are those of state S47, which stands for the polymorph.

### The bands

The cell, in Å, is the one relaxed in r²SCAN+rVV10, with 60 atoms. Tensors below are in its Cartesian frame, directions in square brackets are the nearest short multiples of its vectors, within 8°, and k-points are fractions of its reciprocal vectors.

```
    6.7359    -0.0028     0.0011
   -0.1314    10.2315    -0.0080
   -1.1732    -1.9533    15.9087
```

The density was found in r²SCAN without spin–orbit coupling, in VASP, with plane waves to 500 eV on a 4×3×2 mesh. rVV10, which serves the forces, is left out. No Hubbard term is added. The moments were started parallel, which needn't be the lowest order, and the cell ended with 12.0 μB. That state is kept at every temperature. That parts the two spins' edges by 52 meV for holes and 982 meV for electrons. Once heat disorders the moments both spins would count alike, which can double a band's effective density of states and add up to (k/e) ln 2 to the size of its Seebeck coefficient.

VASP printed these iterations, with the energy, its change and the residuals:

```
       N       E                     dE             d eps       ncg     rms          rms(c)
DAV:   1     0.844392445329E+04    0.84439E+04   -0.20942E+05 22620   0.207E+03
DAV:   2     0.151611067361E+04   -0.69278E+04   -0.64079E+04 19530   0.853E+02
DAV:   3    -0.711143266407E+03   -0.22273E+04   -0.20629E+04 22260   0.498E+02
DAV:   4    -0.123919031007E+04   -0.52805E+03   -0.51263E+03 30975   0.290E+02
DAV:   5    -0.126794545641E+04   -0.28755E+02   -0.27847E+02 30525   0.728E+01
DAV:   6    -0.126915797880E+04   -0.12125E+01   -0.11976E+01 31395   0.157E+01    0.494E+01
DAV:   7    -0.108675392922E+04    0.18240E+03   -0.98543E+01 28500   0.624E+01    0.310E+01
DAV:   8    -0.107781137439E+04    0.89426E+01   -0.37340E+01 31005   0.264E+01    0.216E+01
DAV:   9    -0.107605423299E+04    0.17571E+01   -0.91453E+00 31770   0.131E+01    0.163E+01
DAV:  10    -0.107472401221E+04    0.13302E+01   -0.51496E+00 29985   0.119E+01    0.339E+00
DAV:  11    -0.107475632865E+04   -0.32316E-01   -0.14095E+00 28920   0.514E+00    0.255E+00
DAV:  12    -0.107463469381E+04    0.12163E+00   -0.23359E-01 30900   0.226E+00    0.131E+00
DAV:  13    -0.107455129636E+04    0.83397E-01   -0.57079E-02 29700   0.145E+00    0.119E+00
DAV:  14    -0.107440765441E+04    0.14364E+00   -0.23504E-01 28695   0.274E+00    0.744E-01
DAV:  15    -0.107438908565E+04    0.18569E-01   -0.87985E-02 29370   0.124E+00    0.626E-01
DAV:  16    -0.107436307115E+04    0.26014E-01   -0.38474E-02 30900   0.137E+00    0.368E-01
DAV:  17    -0.107435473191E+04    0.83392E-02   -0.21938E-02 28170   0.757E-01    0.318E-01
DAV:  18    -0.107435204953E+04    0.26824E-02   -0.14438E-02 28425   0.574E-01    0.194E-01
DAV:  19    -0.107435124407E+04    0.80546E-03   -0.38943E-03 26265   0.327E-01    0.179E-01
DAV:  20    -0.107435122807E+04    0.16000E-04   -0.22785E-03 24735   0.266E-01    0.757E-02
DAV:  21    -0.107435130819E+04   -0.80124E-04   -0.80618E-04 20505   0.154E-01    0.608E-02
DAV:  22    -0.107435137201E+04   -0.63821E-04   -0.44914E-04 20010   0.107E-01    0.347E-02
DAV:  23    -0.107435138681E+04   -0.14796E-04   -0.16858E-04 14100   0.810E-02    0.255E-02
DAV:  24    -0.107435139013E+04   -0.33176E-05   -0.97387E-05 12735   0.594E-02
   1 F= -.10743514E+04 E0= -.10743514E+04  d E =-.657777E-04  mag=    11.9996
```

Transport needs the bands' slopes within a few kT of each edge, which a uniform mesh smooths over where a valley is narrow. So the levels were found on a 6×4×4 mesh. No band bends sharply enough near an edge to need a finer spacing there. The mesh has 52 distinct k-points. 16 valence and 14 conduction levels come within 1.2 eV of the edges, and BoltzTraP2 fitted each by a Fourier series that reaches 117 Å in real space. The density, the levels and the fit took 5834 s on 60 CPUs (AMD EPYC).

These are the levels in eV that VASP returned at those k-points, beginning with the nearest to either edge. V1 is the highest valence level and C1 the lowest conduction level.

| k | V3 | V2 | V1 | C1 | C2 | C3 |
| --- | --- | --- | --- | --- | --- | --- |
| (0.5, 0, 0) | 0.0558 | 0.7757 | 0.8258 | 0.9426 | 1.1884 | 1.2340 |
| (0.5, 0.5, 0.5) | 0.0564 | 0.7801 | 0.8324 | 0.9969 | 1.1101 | 1.2517 |
| (0.5, 0, 0.25) | 0.0549 | 0.7755 | 0.8256 | 0.9429 | 1.1887 | 1.2342 |
| (0.5, 0.5, 0.25) | 0.0606 | 0.7799 | 0.8321 | 0.9970 | 1.1102 | 1.2515 |
| (0.5, 0, 0.5) | 0.0541 | 0.7754 | 0.8254 | 0.9432 | 1.1890 | 1.2345 |
| (0.5, 0.5, 0) | 0.0646 | 0.7797 | 0.8318 | 0.9970 | 1.1103 | 1.2512 |
| (0.5, 0.25, 0.25) | 0.0594 | 0.7779 | 0.8292 | 0.9660 | 1.1482 | 1.2436 |
| (0.5, 0.25, 0.5) | 0.0547 | 0.7778 | 0.8288 | 0.9662 | 1.1482 | 1.2440 |
| (0.5, 0.25, 0) | 0.0601 | 0.7778 | 0.8287 | 0.9660 | 1.1483 | 1.2434 |
| (0.5, 0.25, −0.25) | 0.0554 | 0.7777 | 0.8284 | 0.9663 | 1.1483 | 1.2437 |
| (0.333, 0, 0) | 0.0137 | 0.7181 | 0.7670 | 0.9748 | 1.1735 | 1.2421 |
| (0.333, 0, −0.25) | 0.0119 | 0.7189 | 0.7673 | 0.9752 | 1.1739 | 1.2419 |
| (0.333, 0, 0.25) | 0.0086 | 0.7177 | 0.7665 | 0.9754 | 1.1738 | 1.2423 |
| (0.333, 0, 0.5) | 0.0069 | 0.7184 | 0.7668 | 0.9759 | 1.1742 | 1.2420 |
| (0.333, −0.25, 0) | 0.0256 | 0.7262 | 0.7837 | 0.9819 | 1.1610 | 1.2351 |
| (0.333, −0.25, −0.25) | 0.0241 | 0.7268 | 0.7842 | 0.9824 | 1.1606 | 1.2353 |
| (0.333, −0.25, 0.25) | 0.0185 | 0.7262 | 0.7833 | 0.9828 | 1.1608 | 1.2354 |
| (0.333, −0.25, 0.5) | 0.0170 | 0.7268 | 0.7838 | 0.9833 | 1.1604 | 1.2356 |
| (0, 0, 0) | −0.0655 | 0.5246 | 0.5816 | 0.9854 | 1.1738 | 1.2343 |
| (0, 0, 0.25) | −0.0757 | 0.5268 | 0.5825 | 0.9864 | 1.1739 | 1.2343 |
| (0, 0, 0.5) | −0.0861 | 0.5288 | 0.5833 | 0.9874 | 1.1740 | 1.2343 |
| (0.167, 0, 0) | −0.0472 | 0.5929 | 0.6520 | 0.9906 | 1.1692 | 1.2377 |
| (0.167, 0, −0.25) | −0.0558 | 0.5951 | 0.6531 | 0.9915 | 1.1695 | 1.2372 |
| (0.167, 0, 0.25) | −0.0567 | 0.5933 | 0.6516 | 0.9916 | 1.1692 | 1.2380 |
| (0.167, 0, 0.5) | −0.0656 | 0.5955 | 0.6527 | 0.9925 | 1.1694 | 1.2376 |
| (0.333, 0.25, −0.25) | 0.0308 | 0.7170 | 0.7566 | 0.9952 | 1.1293 | 1.2558 |
| (0.333, 0.25, 0) | 0.0346 | 0.7167 | 0.7567 | 0.9953 | 1.1292 | 1.2553 |
| (0.333, 0.25, 0.5) | 0.0267 | 0.7165 | 0.7563 | 0.9953 | 1.1296 | 1.2557 |
| (0.333, 0.25, 0.25) | 0.0306 | 0.7162 | 0.7565 | 0.9954 | 1.1295 | 1.2553 |
| (0.333, 0.5, 0.5) | 0.0358 | 0.7254 | 0.7737 | 1.0066 | 1.1149 | 1.2515 |
| (0.333, 0.5, −0.25) | 0.0420 | 0.7254 | 0.7737 | 1.0061 | 1.1150 | 1.2515 |
| (0.333, 0.5, 0) | 0.0451 | 0.7253 | 0.7735 | 1.0062 | 1.1154 | 1.2512 |
| (0.333, 0.5, 0.25) | 0.0391 | 0.7253 | 0.7735 | 1.0067 | 1.1152 | 1.2512 |
| (0.167, −0.25, 0) | −0.0378 | 0.6001 | 0.6563 | 1.0036 | 1.1595 | 1.2338 |
| (0.167, −0.25, 0.25) | −0.0419 | 0.6005 | 0.6563 | 1.0041 | 1.1591 | 1.2344 |
| (0.167, −0.25, −0.25) | −0.0445 | 0.6013 | 0.6571 | 1.0050 | 1.1590 | 1.2335 |
| (0.167, −0.25, 0.5) | −0.0487 | 0.6015 | 0.6571 | 1.0054 | 1.1585 | 1.2340 |
| (0, 0.25, −0.25) | −0.0596 | 0.5193 | 0.5619 | 1.0141 | 1.1505 | 1.2377 |
| (0, 0.25, 0) | −0.0591 | 0.5181 | 0.5612 | 1.0146 | 1.1507 | 1.2371 |
| (0, 0.25, 0.5) | −0.0720 | 0.5205 | 0.5626 | 1.0158 | 1.1502 | 1.2374 |
| (0, 0.25, 0.25) | −0.0718 | 0.5193 | 0.5619 | 1.0163 | 1.1504 | 1.2368 |
| (0.167, 0.25, −0.25) | −0.0270 | 0.5860 | 0.6259 | 1.0180 | 1.1334 | 1.2470 |
| (0.167, 0.25, 0) | −0.0242 | 0.5847 | 0.6254 | 1.0185 | 1.1335 | 1.2467 |
| (0.167, 0.25, 0.5) | −0.0388 | 0.5858 | 0.6256 | 1.0189 | 1.1334 | 1.2468 |
| (0.167, 0.25, 0.25) | −0.0358 | 0.5845 | 0.6250 | 1.0194 | 1.1335 | 1.2465 |
| (0.167, 0.5, 0) | −0.0096 | 0.5920 | 0.6284 | 1.0360 | 1.1204 | 1.2437 |
| (0.167, 0.5, −0.25) | −0.0108 | 0.5922 | 0.6289 | 1.0362 | 1.1197 | 1.2438 |
| (0.167, 0.5, 0.25) | −0.0168 | 0.5919 | 0.6286 | 1.0367 | 1.1201 | 1.2438 |
| (0.167, 0.5, 0.5) | −0.0181 | 0.5921 | 0.6291 | 1.0370 | 1.1194 | 1.2439 |
| (0, 0.5, 0) | −0.0446 | 0.5100 | 0.5371 | 1.0536 | 1.1204 | 1.2405 |
| (0, 0.5, 0.25) | −0.0470 | 0.5103 | 0.5379 | 1.0542 | 1.1196 | 1.2406 |
| (0, 0.5, 0.5) | −0.0491 | 0.5105 | 0.5387 | 1.0549 | 1.1187 | 1.2406 |

BoltzTraP2 returned 0.8324 eV for the valence band's top and 0.9427 eV for the conduction band's bottom. Their difference is a gap of 0.110 eV, against 0.118 eV in the run that relaxed the cell, which had rVV10 and other settings. The gap is left as it is, with no hybrid's correction.

A series can swing between its points, so 32 further k-points beside the edges were calculated and kept out of the fit:

| k | V1 calculated | V1 fitted | C1 calculated | C1 fitted |
| --- | --- | --- | --- | --- |
| (−0.495, −0.018, −0.011) | 0.8257 | 0.8257 | 0.9428 | 0.9428 |
| (0.474, −0.013, 0.028) | 0.8241 | 0.8243 | 0.9439 | 0.9438 |
| (0.484, 0.048, −0.071) | 0.8247 | 0.8247 | 0.9443 | 0.9443 |
| (0.432, 0.088, 0.057) | 0.8110 | 0.8119 | 0.9549 | 0.9547 |
| (−0.495, −0.018, 0.239) | 0.8255 | 0.8255 | 0.9431 | 0.9431 |
| (0.474, −0.013, 0.278) | 0.8238 | 0.8240 | 0.9443 | 0.9442 |
| (0.484, 0.048, 0.179) | 0.8247 | 0.8247 | 0.9444 | 0.9444 |
| (0.432, 0.088, 0.307) | 0.8108 | 0.8117 | 0.9551 | 0.9550 |
| (−0.495, −0.018, 0.489) | 0.8253 | 0.8253 | 0.9434 | 0.9434 |
| (0.474, −0.013, −0.472) | 0.8238 | 0.8239 | 0.9445 | 0.9444 |
| (0.484, 0.048, 0.429) | 0.8244 | 0.8245 | 0.9447 | 0.9448 |
| (0.432, 0.088, −0.443) | 0.8106 | 0.8116 | 0.9553 | 0.9551 |
| (−0.495, 0.232, −0.011) | 0.8288 | 0.8287 | 0.9630 | 0.9630 |
| (0.474, 0.237, 0.028) | 0.8244 | 0.8245 | 0.9659 | 0.9659 |
| (0.484, 0.298, −0.071) | 0.8274 | 0.8276 | 0.9751 | 0.9751 |
| (0.432, 0.338, 0.057) | 0.8148 | 0.8151 | 0.9871 | 0.9867 |
| (−0.495, 0.232, 0.239) | 0.8292 | 0.8292 | 0.9629 | 0.9630 |
| (0.474, 0.237, 0.278) | 0.8247 | 0.8249 | 0.9659 | 0.9659 |
| (0.484, 0.298, 0.179) | 0.8279 | 0.8281 | 0.9749 | 0.9750 |
| (0.432, 0.338, 0.307) | 0.8151 | 0.8153 | 0.9870 | 0.9867 |
| (−0.495, 0.482, −0.011) | 0.8318 | 0.8318 | 0.9967 | 0.9967 |
| (0.474, 0.487, 0.028) | 0.8302 | 0.8302 | 0.9972 | 0.9971 |
| (0.484, −0.452, −0.071) | 0.8316 | 0.8317 | 0.9950 | 0.9951 |
| (0.432, −0.412, 0.057) | 0.8246 | 0.8246 | 0.9912 | 0.9919 |
| (−0.495, 0.482, 0.239) | 0.8321 | 0.8321 | 0.9967 | 0.9967 |
| (0.474, 0.487, 0.278) | 0.8305 | 0.8305 | 0.9971 | 0.9971 |
| (0.484, −0.452, 0.179) | 0.8316 | 0.8317 | 0.9951 | 0.9953 |
| (0.432, −0.412, 0.307) | 0.8247 | 0.8247 | 0.9915 | 0.9922 |
| (−0.495, 0.482, 0.489) | 0.8324 | 0.8324 | 0.9966 | 0.9966 |
| (0.474, 0.487, −0.472) | 0.8307 | 0.8307 | 0.9971 | 0.9970 |
| (0.484, −0.452, 0.429) | 0.8321 | 0.8321 | 0.9951 | 0.9952 |
| (0.432, −0.412, −0.443) | 0.8252 | 0.8251 | 0.9913 | 0.9920 |

Over all the bands, weighted by how near each level is to its edge, the root mean square miss is 0.3 meV. The series doesn't overshoot the calculated edges.

### Valleys and band edges

A valley is a minimum of a band's distance from the gap. Minima with a barrier of under 15 meV between them count as one valley, which is placed at a point of symmetry if it holds one, and its depth is that of its lowest point. These lie within 0.3 eV of their edge. Copies are those that symmetry makes, less any that are joined in that way, and more copies or bands hold more carriers at the same energy. Each band here holds one electron to a cell, since the two spins are counted apart.

| Carriers | k | Depth (eV) | Copies | Bands |
| --- | --- | --- | --- | --- |
| holes | (0.5, 0.5, 0.5) | 0.000 | 1 | 1 |
| holes | (0.5, 0.5, 0.5) | 0.052 | 1 | 1 |
| electrons | (0.5, 0, 0) | 0.000 | 1 | 1 |
| electrons | (0.5, 0.5, 0.5) | 0.167 | 1 | 1 |
| electrons | (0.5, 0, 0) | 0.290 | 1 | 1 |

The highest valence band is 0.30 eV wide among the calculated points, and the lowest conduction band 0.11 eV.

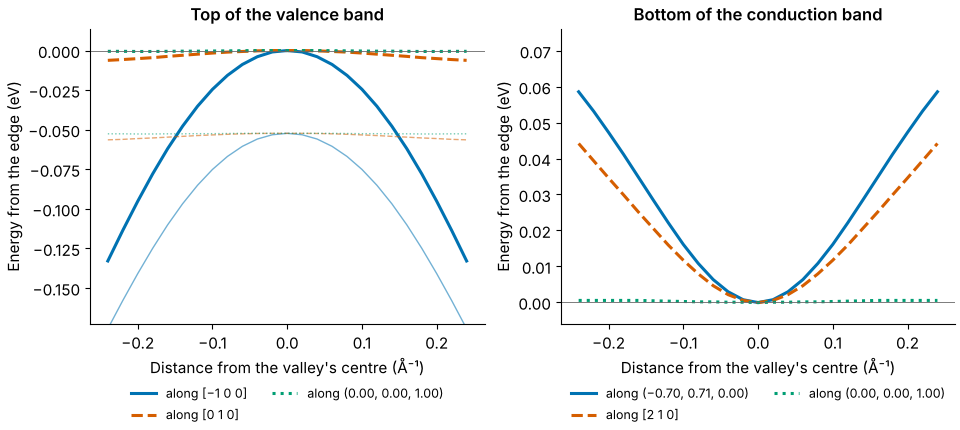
The interpolated bands of Li2Pb3XeO9 (S47) near each edge, in r²SCAN, along the three principal axes of that side's conductivity. Thick lines are the band at the edge, and thin ones any of the next three that come into view. The two panels have their own scales.

The band at the holes' edge, in eV from that edge, through k = (0.5, 0.5, 0.5):

| Distance (Å⁻¹) | Along [−1 0 0] | Along [0 1 0] | Along (0.00, 0.00, 1.00) |
| --- | --- | --- | --- |
| −0.24 | −0.1329 | −0.0062 | −0.0005 |
| −0.22 | −0.1136 | −0.0057 | −0.0005 |
| −0.20 | −0.0952 | −0.0051 | −0.0006 |
| −0.18 | −0.0779 | −0.0045 | −0.0006 |
| −0.16 | −0.0620 | −0.0037 | −0.0005 |
| −0.14 | −0.0478 | −0.0030 | −0.0004 |
| −0.12 | −0.0352 | −0.0023 | −0.0004 |
| −0.10 | −0.0245 | −0.0016 | −0.0003 |
| −0.08 | −0.0157 | −0.0010 | −0.0002 |
| −0.06 | −0.0088 | −0.0006 | −0.0001 |
| −0.04 | −0.0039 | −0.0002 | 0.0000 |
| −0.02 | −0.0009 | 0.0000 | 0.0000 |
| 0.00 | 0.0000 | 0.0000 | 0.0000 |
| 0.02 | −0.0009 | 0.0000 | 0.0000 |
| 0.04 | −0.0039 | −0.0002 | 0.0000 |
| 0.06 | −0.0088 | −0.0006 | −0.0001 |
| 0.08 | −0.0157 | −0.0010 | −0.0002 |
| 0.10 | −0.0245 | −0.0016 | −0.0003 |
| 0.12 | −0.0352 | −0.0023 | −0.0004 |
| 0.14 | −0.0478 | −0.0030 | −0.0004 |
| 0.16 | −0.0620 | −0.0037 | −0.0005 |
| 0.18 | −0.0779 | −0.0045 | −0.0006 |
| 0.20 | −0.0952 | −0.0051 | −0.0006 |
| 0.22 | −0.1136 | −0.0057 | −0.0005 |
| 0.24 | −0.1329 | −0.0062 | −0.0005 |

Its rise is its mean move away from the gap at ±0.04 Å⁻¹, and a parabola has m/mₑ = 3.81 eV Å² × k² over that rise. These masses are the fitted series' at this one point, and the next section's average over all the warm carriers.

| Along | Rise (meV) | Mass (mₑ) |
| --- | --- | --- |
| [−1 0 0] | 3.90 | 1.6 |
| [0 1 0] | 0.20 | flat |
| (0.00, 0.00, 1.00) | 0.00 | flat |

The band at the electrons' edge, in eV from that edge, through k = (0.5, 0, 0):

| Distance (Å⁻¹) | Along (−0.70, 0.71, 0.00) | Along [2 1 0] | Along (0.00, 0.00, 1.00) |
| --- | --- | --- | --- |
| −0.24 | 0.0586 | 0.0442 | 0.0005 |
| −0.22 | 0.0532 | 0.0394 | 0.0005 |
| −0.20 | 0.0473 | 0.0346 | 0.0005 |
| −0.18 | 0.0412 | 0.0299 | 0.0005 |
| −0.16 | 0.0348 | 0.0251 | 0.0005 |
| −0.14 | 0.0284 | 0.0205 | 0.0004 |
| −0.12 | 0.0221 | 0.0159 | 0.0003 |
| −0.10 | 0.0161 | 0.0117 | 0.0002 |
| −0.08 | 0.0108 | 0.0079 | 0.0001 |
| −0.06 | 0.0063 | 0.0046 | 0.0001 |
| −0.04 | 0.0029 | 0.0021 | 0.0000 |
| −0.02 | 0.0007 | 0.0005 | 0.0000 |
| 0.00 | −0.0001 | −0.0001 | −0.0001 |
| 0.02 | 0.0007 | 0.0005 | 0.0000 |
| 0.04 | 0.0029 | 0.0021 | 0.0000 |
| 0.06 | 0.0063 | 0.0046 | 0.0001 |
| 0.08 | 0.0108 | 0.0079 | 0.0001 |
| 0.10 | 0.0161 | 0.0117 | 0.0002 |
| 0.12 | 0.0221 | 0.0159 | 0.0003 |
| 0.14 | 0.0284 | 0.0205 | 0.0004 |
| 0.16 | 0.0348 | 0.0251 | 0.0005 |
| 0.18 | 0.0412 | 0.0299 | 0.0005 |
| 0.20 | 0.0473 | 0.0346 | 0.0005 |
| 0.22 | 0.0532 | 0.0394 | 0.0005 |
| 0.24 | 0.0586 | 0.0442 | 0.0005 |

Its rises and masses are found in the same way.

| Along | Rise (meV) | Mass (mₑ) |
| --- | --- | --- |
| (−0.70, 0.71, 0.00) | 3.00 | 2.0 |
| [2 1 0] | 2.20 | 2.8 |
| (0.00, 0.00, 1.00) | 0.10 | flat |

### Effective masses

The mass that counts for conduction averages over every valley and band that the carriers occupy. With one time τ between collisions, σ = ne²τ/m, so the calculated σ/τ and n give the tensor 1/m without any knowledge of τ.

For holes at 300 K, BoltzTraP2 returned these densities and conductivities, with σ/τ in 10¹⁶ S/(m s):

| Fermi level into the band (eV) | Holes per cm³ | xx | xy | xz | yy | yz | zz |
| --- | --- | --- | --- | --- | --- | --- | --- |
| −0.250 | 1.13×10¹⁶ | 0.0197 | 0.0003 | 0.0000 | 0.0004 | 0.0000 | 0.0000 |
| −0.230 | 2.45×10¹⁶ | 0.0428 | 0.0006 | 0.0000 | 0.0010 | 0.0000 | 0.0000 |
| −0.210 | 5.32×10¹⁶ | 0.0927 | 0.0012 | 0.0000 | 0.0021 | 0.0000 | 0.0000 |
| −0.190 | 1.15×10¹⁷ | 0.2009 | 0.0026 | 0.0000 | 0.0046 | 0.0000 | 0.0000 |
| −0.170 | 2.50×10¹⁷ | 0.4352 | 0.0056 | 0.0001 | 0.0099 | 0.0000 | 0.0000 |
| −0.150 | 5.41×10¹⁷ | 0.9425 | 0.0122 | 0.0001 | 0.0214 | −0.0001 | 0.0001 |
| −0.130 | 1.17×10¹⁸ | 2.0388 | 0.0263 | 0.0003 | 0.0464 | −0.0001 | 0.0002 |
| −0.110 | 2.52×10¹⁸ | 4.3997 | 0.0566 | 0.0006 | 0.0999 | −0.0003 | 0.0004 |
| −0.090 | 5.42×10¹⁸ | 9.4455 | 0.1206 | 0.0013 | 0.2140 | −0.0006 | 0.0009 |
| −0.070 | 1.15×10¹⁹ | 20.0611 | 0.2521 | 0.0027 | 0.4519 | −0.0013 | 0.0018 |
| −0.050 | 2.40×10¹⁹ | 41.6881 | 0.5070 | 0.0057 | 0.9283 | −0.0025 | 0.0035 |
| −0.030 | 4.81×10¹⁹ | 83.1383 | 0.9509 | 0.0114 | 1.8110 | −0.0046 | 0.0065 |
| −0.010 | 9.04×10¹⁹ | 154.8290 | 1.6012 | 0.0215 | 3.2459 | −0.0075 | 0.0106 |

Between those rows, the 1.9×10¹⁹ holes per cm³ of a net doping of 10¹⁷ have this σ/τ, in the same unit:

```
   33.383342     0.410762     0.004561
    0.410762     0.746480    -0.002031
    0.004561    -0.002031     0.002870
```

Dividing by ne²/mₑ = 54.14, also in that unit, gives 1/m in 1/mₑ:

```
    0.61656     0.00759     0.00008
    0.00759     0.01379    -0.00004
    0.00008    -0.00004     0.00005
```

Its principal masses are 1.6 along [1 0 0], over 30 along [0 1 0] and over 30 along (0.00, 0.00, 1.00). The conductivity mass of grains side by side is their harmonic mean, 4.76 mₑ. The Fermi level lies 0.056 eV from the edge, inside the gap, where one parabolic band of free electrons would hold 2.75×10¹⁸ per cm³. The density-of-states mass is therefore (1.92×10¹⁹/2.75×10¹⁸)^(2/3) = 3.65 mₑ.

With four different tenths of the k-points left out of the fit, though never the two at the edges, the conductivity mass is 4.755, 4.759, 4.758 and 4.756. Its largest change, 0.0038 mₑ, is taken as the error from the sampling.

For electrons at 300 K, BoltzTraP2 returned these densities and conductivities, with σ/τ in 10¹⁶ S/(m s):

| Fermi level into the band (eV) | Electrons per cm³ | xx | xy | xz | yy | yz | zz |
| --- | --- | --- | --- | --- | --- | --- | --- |
| −0.250 | 1.01×10¹⁶ | 0.0035 | −0.0004 | 0.0000 | 0.0036 | 0.0000 | 0.0000 |
| −0.230 | 2.19×10¹⁶ | 0.0077 | −0.0008 | 0.0000 | 0.0077 | 0.0000 | 0.0000 |
| −0.210 | 4.76×10¹⁶ | 0.0166 | −0.0018 | 0.0000 | 0.0167 | 0.0000 | 0.0000 |
| −0.190 | 1.03×10¹⁷ | 0.0361 | −0.0038 | 0.0000 | 0.0362 | 0.0000 | 0.0001 |
| −0.170 | 2.23×10¹⁷ | 0.0781 | −0.0083 | 0.0000 | 0.0784 | −0.0001 | 0.0001 |
| −0.150 | 4.84×10¹⁷ | 0.1692 | −0.0179 | 0.0001 | 0.1698 | −0.0001 | 0.0003 |
| −0.130 | 1.05×10¹⁸ | 0.3657 | −0.0387 | 0.0001 | 0.3674 | −0.0003 | 0.0006 |
| −0.110 | 2.26×10¹⁸ | 0.7882 | −0.0833 | 0.0003 | 0.7930 | −0.0006 | 0.0013 |
| −0.090 | 4.88×10¹⁸ | 1.6875 | −0.1774 | 0.0005 | 1.7031 | −0.0013 | 0.0029 |
| −0.070 | 1.04×10¹⁹ | 3.5626 | −0.3706 | 0.0011 | 3.6201 | −0.0028 | 0.0061 |
| −0.050 | 2.21×10¹⁹ | 7.3090 | −0.7429 | 0.0024 | 7.5330 | −0.0057 | 0.0128 |
| −0.030 | 4.54×10¹⁹ | 14.1897 | −1.3696 | 0.0046 | 15.0470 | −0.0113 | 0.0261 |
| −0.010 | 8.92×10¹⁹ | 25.0286 | −2.1465 | 0.0084 | 27.9894 | −0.0205 | 0.0503 |

Between those rows, the 1.9×10¹⁹ electrons per cm³ of a net doping of 10¹⁷ have this σ/τ, in the same unit:

```
    6.405952    -0.654530     0.002063
   -0.654530     6.581829    -0.005010
    0.002063    -0.005010     0.011190
```

Dividing by ne²/mₑ = 54.15, also in that unit, gives 1/m in 1/mₑ:

```
    0.11830    -0.01209     0.00004
   -0.01209     0.12155    -0.00009
    0.00004    -0.00009     0.00021
```

Its principal masses are 7.6 along [−1 1 0], 9.3 along [2 1 0] and over 30 along (0.00, 0.00, 1.00). The conductivity mass of grains side by side is their harmonic mean, 12.5 mₑ. The Fermi level lies 0.054 eV from the edge, inside the gap, where one parabolic band of free electrons would hold 2.98×10¹⁸ per cm³. The density-of-states mass is therefore (1.92×10¹⁹/2.98×10¹⁸)^(2/3) = 3.47 mₑ.

With four different tenths of the k-points left out of the fit, though never the two at the edges, the conductivity mass is 12.50, 12.52, 12.54 and 12.56. Its largest change, 0.066 mₑ, is taken as the error from the sampling. BoltzTraP2's four fits and sums, for both carriers, took 9 s on 4 CPUs (AMD EPYC).

Hotter carriers reach further from the edge, where a band is no longer a parabola and other valleys begin:

| Carriers | T (K) | Lightest | Middle | Heaviest | Conductivity mass | Density-of-states mass |
| --- | --- | --- | --- | --- | --- | --- |
| holes | 300 | 1.62 | over 30 | over 30 | 4.76 | 3.65 |
| holes | 600 | 1.90 | over 30 | over 30 | 5.59 | 2.71 |
| holes | 900 | 2.33 | over 30 | over 30 | 6.87 | 2.25 |
| electrons | 300 | 7.57 | 9.28 | over 30 | 12.5 | 3.47 |
| electrons | 600 | 15.0 | 22.2 | over 30 | 26.9 | 2.95 |
| electrons | 900 | 22.4 | over 30 | over 30 | over 30 | 2.58 |

### The undoped crystal

A band holds carriers as N = 2(m kT/2πħ²)^(3/2) levels at its edge would, with m the density-of-states mass above. Heat then excites nᵢ = √(N_c N_v) exp(−E_g/2kT) of each kind. The gap is 0.110 eV, as these bands have it, with no hybrid's correction, which may make nᵢ too high, and is kept at its value for atoms at rest.

| T (K) | N_c (per cm³) | N_v (per cm³) | E_g/2kT | nᵢ (per cm³) | Fermi level above the valence top (eV) |
| --- | --- | --- | --- | --- | --- |
| 300 | 1.62×10²⁰ | 1.75×10²⁰ | 2.13 | 2.00×10¹⁹ | 0.056 |
| 600 | 3.60×10²⁰ | 3.17×10²⁰ | 1.07 | 1.16×10²⁰ | 0.052 |
| 900 | 5.41×10²⁰ | 4.41×10²⁰ | 0.71 | 2.40×10²⁰ | 0.047 |

### Limits

A mass's error bar is its largest change when a tenth of the k-points is left out of the fit. That covers the sampling alone, and not the functional or the model. Heat excites so many carriers across this gap that a net doping of 10¹⁷ means 1.9×10¹⁹ holes or 1.9×10¹⁹ electrons per cm³ at 300 K, and the masses are for those. Any open shell's filling is the one in which the run settled, and wasn't compared with others. No Boltzmann mobility is given. Moments that heat has disordered would scatter the carriers and change their bands, which this calculation leaves out. Whether the crystal can be doped is a question for its defects.
